# Simulated properties of Ca2Hf3Se8S24, polymorph S6

The nominal charges in Ca2Hf3Se8S24 are Ca +2, Hf +4, Se +4 and S -2. A structure search gave the polymorphs and their orderings their names. “The learned potential” is the interatomic potential of that search. Our DFT code, like VASP, is a plane-wave DFT code. These logs supplement a report on the compound, whose other calculations supply the inputs that aren't derived here.

S6, an ordered state, as relaxed in r²SCAN+rVV10 with no U, in fractional coordinates:
P1; a 8.623, b 8.850, c 13.789, α 72.1, β 85.0, γ 69.3
Ca 0.204 0.778 0.476
Ca 0.824 0.336 0.466
Hf 0.799 0.096 0.291
Hf 0.583 0.492 0.700
Hf 0.734 0.780 0.501
Se 0.005 0.676 0.057
Se 0.518 0.699 0.061
Se 0.247 0.766 0.259
Se 0.183 0.411 0.152
Se 0.157 0.746 0.912
Se 0.313 0.901 0.938
Se 0.492 0.270 0.870
Se 0.894 0.075 0.085
S 0.640 0.136 0.139
S 0.606 0.445 0.887
S 0.261 0.614 0.688
S 0.611 0.374 0.315
S 0.993 0.589 0.443
S 0.838 0.766 0.320
S 0.517 0.018 0.370
S 0.597 0.788 0.680
S 0.844 0.375 0.256
S 0.699 0.018 0.878
S 0.125 0.012 0.291
S 0.742 0.039 0.729
S 0.341 0.422 0.619
S 0.179 0.285 0.701
S 0.559 0.602 0.502
S 0.864 0.991 0.492
S 0.187 0.263 0.044
S 0.269 0.064 0.668
S 0.195 0.113 0.515
S 0.829 0.602 0.685
S 0.473 0.817 0.182
S 0.958 0.313 0.996
S 0.834 0.238 0.685
S 0.358 0.212 0.424
Ca has 7 S at 2.71–3.14 Å; Hf has 7 S at 2.47–2.80 Å; Se has 0 to 2 S at 2.16–2.32 Å; S–S contacts of 1.99–2.18 Å; Se–Se contacts of 2.33–2.38 Å.
By those neighbours, the Ca polyhedra share corners and edges with one another and form sheets; the Hf polyhedra share faces with one another and form isolated groups; the Se polyhedra share corners with one another and form isolated groups. All the bonds between cations and anions together form isolated groups and sheets.

A calculation below may use another cell or other axes, or relax the structure again.

## Charges and bonding of Ca2Hf3Se8S24 in polymorph S6

It is one ordered structure, in space group P1.

Bader's analysis divides space at the surfaces across which the electron density has no gradient, so that each nucleus has a basin. The basins were found in the density of all electrons, rebuilt from the projector-augmented waves, with the weights of Yu and Trinkle in critic2. The smooth valence density was then added up in them, since a grid can't resolve the cusps at the nuclei.

The cell has 37 atoms, and these vectors in Å, which fix the axes x, y and z and all fractional coordinates: a₁ = (8.6231, 0.0087, -0.0180); a₂ = (3.1262, 8.2793, -0.0339); a₃ = (1.2273, 4.1178, 13.1019). The density is that of r²SCAN+rVV10 in VASP at 600 eV, on a 2×2×2 mesh of k-points, and is tabulated on a grid of 128×128×200 points.

```
       N       E                     dE             d eps       ncg     rms          rms(c)
DAV:   1    -0.489713820478E+03   -0.48971E+03   -0.96700E+00  2968   0.952E+00    0.512E+01
DAV:   2    -0.489694789110E+03    0.19031E-01   -0.78804E-01  4336   0.397E+00    0.459E+01
DAV:   3    -0.490377515766E+03   -0.68273E+00   -0.40692E+00  3824   0.547E+00    0.102E+02
DAV:   4    -0.489634245093E+03    0.74327E+00   -0.26885E+00  3808   0.496E+00    0.484E+00
DAV:   5    -0.489667515001E+03   -0.33270E-01   -0.34000E-01  3672   0.151E+00    0.688E+00
DAV:   6    -0.489667405105E+03    0.10990E-03   -0.15162E-02  3944   0.516E-01    0.317E+00
DAV:   7    -0.489667103552E+03    0.30155E-03   -0.20700E-03  3848   0.132E-01    0.940E-01
DAV:   8    -0.489667072505E+03    0.31047E-04   -0.34715E-04  4136   0.562E-02    0.311E-01
DAV:   9    -0.489667072869E+03   -0.36387E-06   -0.22279E-05  2184   0.176E-02
   1 F= -.48966707E+03 E0= -.48966707E+03  d E =-.620698E-60
```

This is critic2's table, with the atoms in order of atomic number. Volumes are in bohr³, each of 0.14818 Å³. The last column has the valence electrons in each basin, and the columns cp, ncp and mult, which label the sites, aren't used. Nor are Pop and Lap, the sums of the whole density and its Laplacian, which the cusps spoil.

```
* Integrated atomic properties
# Integrable properties 1 to 4
# Id   cp   ncp   Name  Z   mult     Volume            Pop             Lap          electrons
  1    1    1      S    16  --   1.93825664E+02  1.64964330E+01 -1.26911423E+00  6.53504922E+00
  2    2    2      S    16  --   1.95555811E+02  1.62277875E+01 -4.34169535E-01  6.54246007E+00
  3    3    3      S    16  --   1.98854776E+02  1.60692204E+01  2.31310400E+00  6.50288566E+00
  4    4    4      S    16  --   1.80839708E+02  1.76538531E+01 -6.60313165E-01  6.59148300E+00
  5    5    5      S    16  --   1.83816796E+02  1.64338700E+01 -5.73998150E-01  6.64722136E+00
  6    6    6      S    16  --   1.70594191E+02  1.70211695E+01 -6.70933524E-01  6.53569745E+00
  7    7    7      S    16  --   1.60871830E+02  1.65031220E+01 -3.15494884E-01  6.52460169E+00
  8    8    8      S    16  --   1.75126628E+02  1.65119349E+01  1.30725025E+01  6.51692791E+00
  9    9    9      S    16  --   1.83492934E+02  1.69682172E+01  1.38722814E+00  6.54850893E+00
  10   10   10     S    16  --   1.84619654E+02  1.57094368E+01 -2.20199354E-03  6.12194934E+00
  11   11   11     S    16  --   1.67094930E+02  1.65758507E+01  3.96504054E-01  6.68697345E+00
  12   12   12     S    16  --   1.76088946E+02  1.65216162E+01 -3.96558543E-01  5.98870284E+00
  13   13   13     S    16  --   1.51630915E+02  1.61867969E+01 -4.46817528E-01  6.17582117E+00
  14   14   14     S    16  --   1.66289797E+02  1.59152919E+01 -1.59392829E-02  5.98973733E+00
  15   15   15     S    16  --   1.89881528E+02  1.69217362E+01 -9.72430594E-01  7.21222930E+00
  16   16   16     S    16  --   2.00846422E+02  1.69332955E+01  1.77372026E+00  7.22509820E+00
  17   17   17     S    16  --   1.70278207E+02  1.58820547E+01 -4.42814281E-01  6.08182556E+00
  18   18   18     S    16  --   1.61707601E+02  1.56084028E+01 -3.51232828E-01  5.96938572E+00
  19   19   19     S    16  --   1.60568184E+02  1.62106877E+01  1.27837519E+00  6.18793263E+00
  20   20   20     S    16  --   1.87271242E+02  1.75217119E+01 -6.55644036E+00  6.52600784E+00
  21   21   21     S    16  --   1.75704101E+02  1.57588307E+01  1.72133000E-01  6.19739168E+00
  22   22   22     S    16  --   1.96817261E+02  1.60572897E+01  1.36724516E+00  6.08330442E+00
  23   23   23     S    16  --   1.80729811E+02  1.64485364E+01  1.03903693E+00  6.61260562E+00
  24   24   24     S    16  --   1.72921628E+02  1.62891016E+01  2.80840343E-01  6.00321014E+00
  25   25   25     Ca   20  --   9.29914438E+01  1.83698056E+01 -1.14220301E+00  8.48137202E+00
  26   26   26     Ca   20  --   9.37177640E+01  1.82104884E+01 -1.14722868E-01  8.48610892E+00
  27   27   27     Se   34  --   2.07852576E+02  3.24237863E+01 -1.10157462E+00  5.96108028E+00
  28   28   28     Se   34  --   2.12327191E+02  3.25342922E+01  3.64996151E-01  5.81177293E+00
  29   29   29     Se   34  --   1.91658002E+02  3.30142487E+01  2.40277528E-03  5.89810231E+00
  30   30   30     Se   34  --   2.05956208E+02  3.25938775E+01  1.23934542E-02  5.90186281E+00
  31   31   31     Se   34  --   2.23458418E+02  3.26249148E+01 -2.98776577E-01  5.98335465E+00
  32   32   32     Se   34  --   2.11361749E+02  3.29001268E+01  6.38211559E-01  6.03224641E+00
  33   33   33     Se   34  --   1.70483214E+02  3.28867071E+01 -9.35830010E-02  5.84032446E+00
  34   34   34     Se   34  --   1.71326515E+02  3.27639108E+01 -2.69149473E-01  5.85684294E+00
  35   35   35     Hf   72  --   8.41469322E+01  6.60092338E+01  1.37036774E+00  9.92148616E+00
  36   36   36     Hf   72  --   8.36386823E+01  7.06653514E+01 -9.09294143E+00  9.92312401E+00
  37   37   37     Hf   72  --   8.33838971E+01  7.06302057E+01 -2.47651396E-01  9.89531116E+00
------------------------------------------------------------------------------------------------
  Sum                            6.31773115E+03  9.00053196E+02  4.38138414E-12  2.48000000E+02
```

critic2 took 23.2 s, reading the grids included, with 16 threads (Intel(R) Xeon(R) Processor).

The basins hold 248.000 of the cell's 248 valence electrons, and fill 936.19 of its 936.19 Å³. An atom's charge is the valence count that the calculation gives it, less the electrons N in its basin. Its radius is that of a sphere of the basin's volume.

| Site | Atoms | Fractional position | Valence | N | Charge (e) | Volume (Å³) | Radius (Å) |
| --- | --- | --- | --- | --- | --- | --- | --- |
| Ca1 | 1 | 0.204 0.778 0.476 | 10 | 8.481 | +1.519 | 13.78 | 1.49 |
| Ca2 | 1 | 0.824 0.336 0.466 | 10 | 8.486 | +1.514 | 13.89 | 1.49 |
| Hf1 | 1 | 0.799 0.096 0.291 | 12 | 9.921 | +2.079 | 12.47 | 1.44 |
| Hf2 | 1 | 0.583 0.492 0.700 | 12 | 9.923 | +2.077 | 12.39 | 1.44 |
| Hf3 | 1 | 0.734 0.780 0.501 | 12 | 9.895 | +2.105 | 12.36 | 1.43 |
| Se1 | 1 | 0.005 0.676 0.057 | 6 | 5.961 | +0.039 | 30.80 | 1.94 |
| Se2 | 1 | 0.518 0.699 0.061 | 6 | 5.812 | +0.188 | 31.46 | 1.96 |
| Se3 | 1 | 0.247 0.766 0.259 | 6 | 5.898 | +0.102 | 28.40 | 1.89 |
| Se4 | 1 | 0.183 0.411 0.152 | 6 | 5.902 | +0.098 | 30.52 | 1.94 |
| Se5 | 1 | 0.157 0.746 0.912 | 6 | 5.983 | +0.017 | 33.11 | 1.99 |
| Se6 | 1 | 0.313 0.901 0.938 | 6 | 6.032 | -0.032 | 31.32 | 1.96 |
| Se7 | 1 | 0.492 0.270 0.870 | 6 | 5.840 | +0.160 | 25.26 | 1.82 |
| Se8 | 1 | 0.894 0.075 0.085 | 6 | 5.857 | +0.143 | 25.39 | 1.82 |
| S1 | 1 | 0.640 0.136 0.139 | 6 | 6.535 | -0.535 | 28.72 | 1.90 |
| S2 | 1 | 0.606 0.446 0.887 | 6 | 6.543 | -0.543 | 28.98 | 1.91 |
| S3 | 1 | 0.261 0.614 0.688 | 6 | 6.503 | -0.503 | 29.47 | 1.92 |
| S4 | 1 | 0.611 0.374 0.315 | 6 | 6.591 | -0.591 | 26.80 | 1.86 |
| S5 | 1 | 0.993 0.589 0.443 | 6 | 6.647 | -0.647 | 27.24 | 1.87 |
| S6 | 1 | 0.838 0.766 0.320 | 6 | 6.536 | -0.536 | 25.28 | 1.82 |
| S7 | 1 | 0.517 0.018 0.370 | 6 | 6.525 | -0.525 | 23.84 | 1.79 |
| S8 | 1 | 0.597 0.788 0.680 | 6 | 6.517 | -0.517 | 25.95 | 1.84 |
| S9 | 1 | 0.844 0.374 0.257 | 6 | 6.548 | -0.548 | 27.19 | 1.87 |
| S10 | 1 | 0.699 0.018 0.878 | 6 | 6.122 | -0.122 | 27.36 | 1.87 |
| S11 | 1 | 0.125 0.012 0.291 | 6 | 6.687 | -0.687 | 24.76 | 1.81 |
| S12 | 1 | 0.742 0.039 0.729 | 6 | 5.989 | +0.011 | 26.09 | 1.84 |
| S13 | 1 | 0.341 0.422 0.620 | 6 | 6.176 | -0.176 | 22.47 | 1.75 |
| S14 | 1 | 0.179 0.285 0.701 | 6 | 5.990 | +0.010 | 24.64 | 1.81 |
| S15 | 1 | 0.559 0.602 0.502 | 6 | 7.212 | -1.212 | 28.14 | 1.89 |
| S16 | 1 | 0.864 0.991 0.492 | 6 | 7.225 | -1.225 | 29.76 | 1.92 |
| S17 | 1 | 0.187 0.263 0.044 | 6 | 6.082 | -0.082 | 25.23 | 1.82 |
| S18 | 1 | 0.269 0.064 0.668 | 6 | 5.969 | +0.031 | 23.96 | 1.79 |
| S19 | 1 | 0.195 0.113 0.515 | 6 | 6.188 | -0.188 | 23.79 | 1.78 |
| S20 | 1 | 0.829 0.602 0.685 | 6 | 6.526 | -0.526 | 27.75 | 1.88 |
| S21 | 1 | 0.473 0.817 0.182 | 6 | 6.197 | -0.197 | 26.04 | 1.84 |
| S22 | 1 | 0.958 0.313 0.996 | 6 | 6.083 | -0.083 | 29.17 | 1.91 |
| S23 | 1 | 0.834 0.238 0.685 | 6 | 6.613 | -0.613 | 26.78 | 1.86 |
| S24 | 1 | 0.358 0.212 0.424 | 6 | 6.003 | -0.003 | 25.62 | 1.83 |

For an error bar the charges were found again in r²SCAN with lighter settings: 500 eV, a 2×2×1 mesh, a grid of 108×108×180 points and no rVV10.

```
* Integrated atomic properties
# Integrable properties 1 to 4
# Id   cp   ncp   Name  Z   mult     Volume            Pop             Lap          electrons
  1    1    1      S    16  --   1.93889868E+02  1.73775217E+01 -3.33665699E-01  6.53323299E+00
  2    2    2      S    16  --   1.95867026E+02  1.60843471E+01  8.79657063E+00  6.54234569E+00
  3    3    3      S    16  --   1.98741411E+02  1.66162529E+01  2.36882400E+00  6.49957711E+00
  4    4    4      S    16  --   1.80472591E+02  1.66617914E+01  1.14405013E+00  6.59041316E+00
  5    5    5      S    16  --   1.83330599E+02  1.64511282E+01  1.35283892E+00  6.64446541E+00
  6    6    6      S    16  --   1.70806906E+02  1.59101146E+01  7.60776509E-01  6.53635757E+00
  7    7    7      S    16  --   1.60569746E+02  1.64006607E+01  1.05393892E+00  6.52037163E+00
  8    8    8      S    16  --   1.74863050E+02  1.60173592E+01 -3.23582440E+01  6.51454228E+00
  9    9    9      S    16  --   1.83438479E+02  1.62191547E+01 -3.72427826E+00  6.54833130E+00
  10   10   10     S    16  --   1.84751508E+02  1.60065961E+01 -1.16490933E+00  6.12251575E+00
  11   11   11     S    16  --   1.66924818E+02  1.60585737E+01  2.36769579E-01  6.68508767E+00
  12   12   12     S    16  --   1.76191328E+02  1.62666663E+01 -1.75462960E+00  5.98953993E+00
  13   13   13     S    16  --   1.51572854E+02  1.56581375E+01 -3.39632943E-01  6.17739735E+00
  14   14   14     S    16  --   1.66295797E+02  1.61524513E+01 -2.24668536E+00  5.99063544E+00
  15   15   15     S    16  --   1.89824780E+02  1.67608786E+01 -7.31271113E-01  7.21136324E+00
  16   16   16     S    16  --   2.00692729E+02  1.68070822E+01  2.82049694E+00  7.22325833E+00
  17   17   17     S    16  --   1.70059943E+02  1.60010923E+01  2.64271242E+00  6.08289950E+00
  18   18   18     S    16  --   1.61740552E+02  1.71054823E+01 -1.29902835E+00  5.96949583E+00
  19   19   19     S    16  --   1.60481320E+02  1.64182441E+01 -4.94068536E+00  6.18922284E+00
  20   20   20     S    16  --   1.87070168E+02  1.62760976E+01  4.73764706E+00  6.52440876E+00
  21   21   21     S    16  --   1.75692281E+02  1.69208280E+01 -7.09554113E-01  6.19759093E+00
  22   22   22     S    16  --   1.97082899E+02  1.58997920E+01  4.97382641E-01  6.08270410E+00
  23   23   23     S    16  --   1.80458291E+02  1.65553162E+01  6.80707074E-01  6.61103633E+00
  24   24   24     S    16  --   1.73054611E+02  1.58573270E+01  6.77505692E-01  6.00420353E+00
  25   25   25     Ca   20  --   9.32023591E+01  2.02621181E+01  5.73092935E+00  8.48184590E+00
  26   26   26     Ca   20  --   9.40596271E+01  1.95546310E+01 -2.30764540E+00  8.48673199E+00
  27   27   27     Se   34  --   2.07506907E+02  3.25440196E+01 -4.56556961E-03  5.96162946E+00
  28   28   28     Se   34  --   2.12296134E+02  3.25147944E+01 -6.03996202E-01  5.81202711E+00
  29   29   29     Se   34  --   1.91668724E+02  3.23022980E+01  1.72720998E+00  5.89765666E+00
  30   30   30     Se   34  --   2.05882569E+02  3.23570679E+01 -8.06855247E-01  5.90051153E+00
  31   31   31     Se   34  --   2.23626258E+02  3.29289624E+01  1.65864001E-01  5.98294858E+00
  32   32   32     Se   34  --   2.11489570E+02  3.43182187E+01  5.96425030E-01  6.03230139E+00
  33   33   33     Se   34  --   1.70533271E+02  3.37470647E+01 -9.09598835E-01  5.84011404E+00
  34   34   34     Se   34  --   1.71467104E+02  3.23525526E+01 -2.36191987E-01  5.85761141E+00
  35   35   35     Hf   72  --   8.43867632E+01  6.36503301E+01  1.67337337E+00  9.92617835E+00
  36   36   36     Hf   72  --   8.38930294E+01  8.87418891E+01  1.63533852E+01  9.92784905E+00
  37   37   37     Hf   72  --   8.38452817E+01  6.67901398E+01  4.54029949E-01  9.90159774E+00
------------------------------------------------------------------------------------------------
  Sum                            6.31773115E+03  9.14546982E+02 -4.18737267E-12  2.48000000E+02
```

critic2 took 15.4 s, reading the grids included, with 16 threads (Intel(R) Xeon(R) Processor).

Then they were found with those settings in the hybrid HSE06.

```
       N       E                     dE             d eps       ncg     rms          rms(c)
DAV:   1    -0.239268087059E+03   -0.23927E+03   -0.70876E+00  1592   0.945E+00    0.167E+02
DAV:   2    -0.239379231583E+03   -0.11114E+00   -0.72737E-01  2016   0.310E+00    0.186E+02
DAV:   3    -0.239370996766E+03    0.82348E-02   -0.40543E-02  2088   0.649E-01    0.153E+02
DAV:   4    -0.239366974402E+03    0.40224E-02   -0.15624E-02  1824   0.323E-01    0.121E+02
DAV:   5    -0.239366302201E+03    0.67220E-03   -0.46370E-03  1560   0.194E-01    0.935E+01
DAV:   6    -0.239366113257E+03    0.18894E-03   -0.11732E-03   976   0.152E-01    0.709E+01
DAV:   7    -0.239366069326E+03    0.43930E-04   -0.82352E-04   792   0.187E-01    0.538E+01
DAV:   8    -0.239366119796E+03   -0.50470E-04   -0.82722E-04   744   0.189E-01    0.411E+01
DAV:   9    -0.239366217548E+03   -0.97751E-04   -0.80799E-04   740   0.199E-01    0.316E+01
DAV:  10    -0.239366321498E+03   -0.10395E-03   -0.68590E-04   724   0.188E-01    0.244E+01
DAV:  11    -0.239366418193E+03   -0.96695E-04   -0.57026E-04   720   0.174E-01    0.189E+01
DAV:  12    -0.239366497345E+03   -0.79152E-04   -0.44751E-04   708   0.160E-01    0.148E+01
DAV:  13    -0.239366560262E+03   -0.62916E-04   -0.34570E-04   684   0.138E-01    0.116E+01
DAV:  14    -0.239366607188E+03   -0.46926E-04   -0.25679E-04   672   0.125E-01
   1 F= -.23936661E+03 E0= -.23936661E+03  d E =-.922344E-29
```

```
* Integrated atomic properties
# Integrable properties 1 to 4
# Id   cp   ncp   Name  Z   mult     Volume            Pop             Lap          electrons
  1    1    1      S    16  --   1.94090445E+02  1.73875993E+01 -3.96675490E-01  6.54291780E+00
  2    2    2      S    16  --   1.95692420E+02  1.60886340E+01  8.74260841E+00  6.54652957E+00
  3    3    3      S    16  --   1.98596585E+02  1.66155950E+01  2.30809317E+00  6.49909164E+00
  4    4    4      S    16  --   1.80470685E+02  1.66704115E+01  1.48941341E+00  6.59864331E+00
  5    5    5      S    16  --   1.83279504E+02  1.64548617E+01  1.34606962E+00  6.64795270E+00
  6    6    6      S    16  --   1.70618750E+02  1.59107269E+01  7.10482715E-01  6.53672782E+00
  7    7    7      S    16  --   1.60322284E+02  1.63976007E+01  1.07679068E+00  6.51695942E+00
  8    8    8      S    16  --   1.74779519E+02  1.60199235E+01 -3.19889692E+01  6.51700502E+00
  9    9    9      S    16  --   1.83393387E+02  1.62240128E+01 -3.69993540E+00  6.55286636E+00
  10   10   10     S    16  --   1.84514896E+02  1.60103113E+01 -1.09578441E+00  6.12634054E+00
  11   11   11     S    16  --   1.66955490E+02  1.60676236E+01  2.51049823E-01  6.69373750E+00
  12   12   12     S    16  --   1.76233702E+02  1.62704512E+01 -1.77573899E+00  5.99358355E+00
  13   13   13     S    16  --   1.51478877E+02  1.56582189E+01 -2.29382876E-01  6.17768881E+00
  14   14   14     S    16  --   1.66075240E+02  1.61469853E+01 -2.27610895E+00  5.98549886E+00
  15   15   15     S    16  --   1.89800894E+02  1.67702151E+01 -1.40745626E+00  7.22037244E+00
  16   16   16     S    16  --   2.00749103E+02  1.68157793E+01  2.91703592E+00  7.23159488E+00
  17   17   17     S    16  --   1.70196753E+02  1.60116825E+01  2.61760532E+00  6.09339056E+00
  18   18   18     S    16  --   1.61566818E+02  1.71011847E+01 -1.30859951E+00  5.96535971E+00
  19   19   19     S    16  --   1.60121667E+02  1.64144599E+01 -4.79899461E+00  6.18565255E+00
  20   20   20     S    16  --   1.87095146E+02  1.62788039E+01  3.94958853E+00  6.52722749E+00
  21   21   21     S    16  --   1.75823624E+02  1.69318436E+01 -6.97001409E-01  6.20855983E+00
  22   22   22     S    16  --   1.97292731E+02  1.59064633E+01  3.88797504E-01  6.08952107E+00
  23   23   23     S    16  --   1.80282100E+02  1.65572993E+01  8.19480581E-01  6.61288564E+00
  24   24   24     S    16  --   1.73066480E+02  1.58569002E+01  7.19492571E-01  6.00387931E+00
  25   25   25     Ca   20  --   9.29564673E+01  2.02483706E+01  5.62471918E+00  8.46819701E+00
  26   26   26     Ca   20  --   9.38739188E+01  1.95417180E+01 -2.51606691E+00  8.47388405E+00
  27   27   27     Se   34  --   2.07877139E+02  3.25461709E+01  3.74684616E-02  5.96379877E+00
  28   28   28     Se   34  --   2.12413093E+02  3.25086765E+01 -6.46397582E-01  5.80596777E+00
  29   29   29     Se   34  --   1.91691643E+02  3.22943098E+01  1.71800733E+00  5.88969448E+00
  30   30   30     Se   34  --   2.05980762E+02  3.23511276E+01 -8.37879009E-01  5.89468033E+00
  31   31   31     Se   34  --   2.23857315E+02  3.29298418E+01  2.03730446E-01  5.98407382E+00
  32   32   32     Se   34  --   2.11877496E+02  3.43219934E+01  5.69776990E-01  6.03620389E+00
  33   33   33     Se   34  --   1.70247353E+02  3.37358425E+01 -8.95636545E-01  5.82884162E+00
  34   34   34     Se   34  --   1.71147678E+02  3.23413330E+01 -2.23060532E-01  5.84622863E+00
  35   35   35     Hf   72  --   8.47726804E+01  6.36431329E+01  1.67692380E+00  9.91921127E+00
  36   36   36     Hf   72  --   8.42759105E+01  8.87337162E+01  1.71098232E+01  9.92012834E+00
  37   37   37     Hf   72  --   8.42626001E+01  6.67834647E+01  5.16729960E-01  9.89510349E+00
------------------------------------------------------------------------------------------------
  Sum                            6.31773115E+03  9.14547285E+02 -5.10380627E-12  2.48000000E+02
```

The error bar is the root of the sum of the squares of the two changes in each element's mean. It covers the settings and the choice between these two functionals, and not the choice of how to divide space.

| Element | First run (e) | Lighter settings (e) | HSE06 (e) | ± |
| --- | --- | --- | --- | --- |
| Ca | +1.516 | +1.516 | +1.529 | 0.013 |
| Hf | +2.087 | +2.081 | +2.089 | 0.009 |
| Se | +0.089 | +0.089 | +0.094 | 0.004 |
| S | -0.417 | -0.416 | -0.420 | 0.004 |

Hirshfeld's rule divides space otherwise. It shares the density at each point among the atoms in proportion to their free, neutral densities, and usually gives smaller charges. Here it was applied to the smooth valence density of the first run.

```
* Integrated atomic properties
# Integrable properties 1 to 4
# Id   cp   ncp   Name  Z   mult     Volume            Pop             Lap          electrons
  1    1    1      S    16  --   1.71121400E+02  1.60865238E+01 -3.53575837E-01  6.11362274E+00
  2    2    2      S    16  --   1.73249389E+02  1.58079562E+01 -3.73248804E-01  6.11112918E+00
  3    3    3      S    16  --   1.67257012E+02  1.56501052E+01 -6.08006761E-01  6.08591908E+00
  4    4    4      S    16  --   1.53564318E+02  1.71970870E+01 -5.99316310E-01  6.13691777E+00
  5    5    5      S    16  --   1.47239871E+02  1.58582603E+01 -7.99701821E-01  6.07472631E+00
  6    6    6      S    16  --   1.47360877E+02  1.65400831E+01 -6.35026711E-01  6.05508169E+00
  7    7    7      S    16  --   1.37796467E+02  1.60502221E+01 -6.01622403E-01  6.07189824E+00
  8    8    8      S    16  --   1.52239006E+02  1.60714648E+01 -5.07185161E-01  6.07596604E+00
  9    9    9      S    16  --   1.54227792E+02  1.65320625E+01 -5.64658858E-01  6.11399874E+00
  10   10   10     S    16  --   1.78014341E+02  1.56056352E+01 -9.22407504E-02  6.01029744E+00
  11   11   11     S    16  --   1.41126516E+02  1.60386182E+01 -6.25126175E-01  6.14376325E+00
  12   12   12     S    16  --   1.69416231E+02  1.65087267E+01 -1.06882874E-01  5.97597251E+00
  13   13   13     S    16  --   1.37800085E+02  1.59398446E+01 -3.80467512E-01  5.93072645E+00
  14   14   14     S    16  --   1.63217126E+02  1.58799004E+01 -9.60407904E-02  5.95443465E+00
  15   15   15     S    16  --   1.36577057E+02  1.59520100E+01 -1.17439966E+00  6.24745781E+00
  16   16   16     S    16  --   1.42191377E+02  1.59559276E+01 -1.18897374E+00  6.25230489E+00
  17   17   17     S    16  --   1.66784338E+02  1.58068842E+01 -4.19828341E-02  5.99769645E+00
  18   18   18     S    16  --   1.58763196E+02  1.55923538E+01 -8.10331122E-02  5.95342517E+00
  19   19   19     S    16  --   1.39927414E+02  1.59518945E+01 -4.80444089E-01  5.93230189E+00
  20   20   20     S    16  --   1.64165087E+02  1.70507482E+01 -5.38353782E-01  6.05439436E+00
  21   21   21     S    16  --   1.67177552E+02  1.55769415E+01 -5.45713622E-02  5.99605753E+00
  22   22   22     S    16  --   1.88680918E+02  1.59886599E+01 -6.34898245E-02  6.00759471E+00
  23   23   23     S    16  --   1.50730830E+02  1.59646365E+01 -6.32777081E-01  6.13073918E+00
  24   24   24     S    16  --   1.62160213E+02  1.62388027E+01 -1.54437427E-01  5.95329864E+00
  25   25   25     Ca   20  --   2.07313575E+02  1.97490548E+01  2.44805430E+00  9.83308778E+00
  26   26   26     Ca   20  --   2.10087738E+02  1.95754617E+01  2.41018285E+00  9.82641414E+00
  27   27   27     Se   34  --   2.09890458E+02  3.24377565E+01  4.40219027E-02  5.97552198E+00
  28   28   28     Se   34  --   2.20062855E+02  3.26647544E+01  6.36455000E-02  5.95357350E+00
  29   29   29     Se   34  --   1.86914429E+02  3.30416039E+01 -1.93674954E-01  5.95008457E+00
  30   30   30     Se   34  --   2.09069495E+02  3.26518689E+01  1.88217501E-02  5.96910244E+00
  31   31   31     Se   34  --   2.24916760E+02  3.26357708E+01  2.49309010E-02  5.99461234E+00
  32   32   32     Se   34  --   2.10870900E+02  3.28814674E+01  6.26126656E-03  6.01421571E+00
  33   33   33     Se   34  --   1.80117493E+02  3.29388300E+01 -6.70765663E-02  5.91664003E+00
  34   34   34     Se   34  --   1.78536552E+02  3.28235600E+01 -7.65443871E-02  5.93859583E+00
  35   35   35     Hf   72  --   1.66490336E+02  6.78425561E+01  2.08503710E+00  1.17552910E+01
  36   36   36     Hf   72  --   1.73028973E+02  7.25062835E+01  2.09081164E+00  1.17631017E+01
  37   37   37     Hf   72  --   1.69643175E+02  7.24588793E+01  1.89909237E+00  1.17300339E+01
------------------------------------------------------------------------------------------------
  Sum                            6.31773115E+03  9.00053196E+02  2.65109712E-10  2.48000000E+02
```

critic2 took 37.4 s, reading the grids included, with 16 threads (Intel(R) Xeon(R) Processor).

| Element | Valence | Mean N | Hirshfeld charge (e) | Bader charge (e) |
| --- | --- | --- | --- | --- |
| Ca | 10 | 9.830 | +0.170 | +1.516 |
| Hf | 12 | 11.749 | +0.251 | +2.087 |
| Se | 6 | 5.964 | +0.036 | +0.089 |
| S | 6 | 6.057 | -0.057 | -0.417 |

The nominal charges are oxidation states that were assumed with the composition, and not calculated, so they need not be this structure's. Against them the mean Bader charges are Ca +1.52 for +2 (76%), Hf +2.09 for +4 (52%), Se +0.09 for +4 (2%) and S -0.42 for -2 (21%).

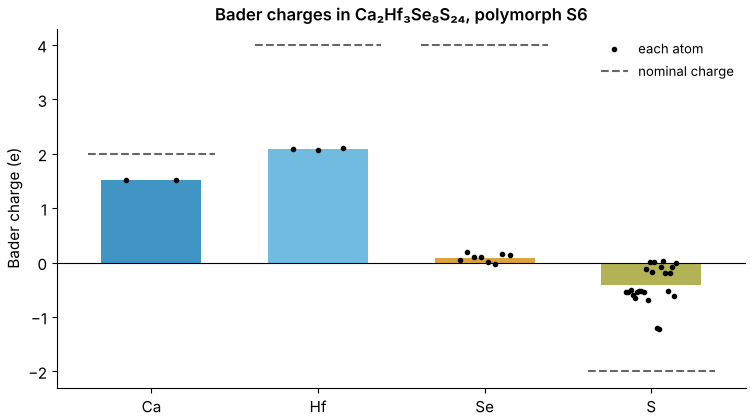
The Bader charge of each atom (dots) and each element's mean (bars), with the assumed nominal charges (dashed).

Neighbours are pairs with no third atom in the sphere that they span, and within 1.2 times either atom's nearest distance, with each distance scaled by the two covalent radii. A contact with under a fifth of the density of the densest one between the same elements is left out, as is one whose line dips twice. Along each pair's straight line the density of all electrons was interpolated, and its least value found. That lies close to the bond critical point of an unbent bond. It is low where closed shells touch, and higher where electrons are shared. Its place divides the distance into two radii.

| Pair | Distance (Å) | In the cell | Least density (e/Å³) | First radius (Å) | Second radius (Å) |
| --- | --- | --- | --- | --- | --- |
| S17–S22 | 1.990 | 1 | 1.139 | 0.99 | 0.99 |
| S14–S18 | 2.006 | 1 | 1.120 | 1.00 | 1.00 |
| S10–S12 | 2.021 | 1 | 1.097 | 1.01 | 1.01 |
| S19–S24 | 2.051 | 1 | 1.040 | 1.05 | 1.00 |
| S13–S3 | 2.071 | 1 | 0.970 | 1.08 | 0.99 |
| S24–S7 | 2.080 | 1 | 0.981 | 1.06 | 1.02 |
| S20–S8 | 2.082 | 1 | 0.935 | 1.04 | 1.04 |
| S12–S23 | 2.083 | 1 | 0.976 | 1.04 | 1.04 |
| S5–S6 | 2.101 | 1 | 0.913 | 1.05 | 1.05 |
| S4–S9 | 2.104 | 1 | 0.897 | 1.05 | 1.05 |
| S18–S19 | 2.132 | 1 | 0.907 | 1.07 | 1.07 |
| S13–S14 | 2.178 | 1 | 0.842 | 1.09 | 1.09 |
| Se2–S21 | 2.163 | 1 | 0.881 | 1.06 | 1.10 |
| Se7–S2 | 2.184 | 1 | 0.835 | 1.09 | 1.09 |
| Se8–S1 | 2.184 | 1 | 0.830 | 1.09 | 1.09 |
| Se3–S11 | 2.228 | 1 | 0.785 | 1.11 | 1.11 |
| Se3–S21 | 2.253 | 1 | 0.771 | 1.13 | 1.13 |
| Se4–S17 | 2.259 | 1 | 0.759 | 1.11 | 1.15 |
| Se7–S10 | 2.288 | 1 | 0.726 | 1.14 | 1.14 |
| Se8–S22 | 2.320 | 1 | 0.683 | 1.14 | 1.18 |
| Se1–Se5 | 2.332 | 1 | 0.704 | 1.17 | 1.17 |
| Se1–Se4 | 2.337 | 1 | 0.704 | 1.17 | 1.17 |
| Se5–Se6 | 2.340 | 1 | 0.692 | 1.17 | 1.17 |
| Se2–Se6 | 2.377 | 1 | 0.661 | 1.19 | 1.19 |
| Hf3–S16 | 2.474 | 1 | 0.512 | 1.19 | 1.29 |
| Hf1–S1 | 2.475 | 1 | 0.536 | 1.19 | 1.29 |
| Hf2–S2 | 2.487 | 1 | 0.519 | 1.19 | 1.29 |
| Hf3–S5 | 2.515 | 1 | 0.478 | 1.21 | 1.31 |
| Hf1–S4 | 2.521 | 1 | 0.480 | 1.21 | 1.31 |
| Hf1–S9 | 2.521 | 1 | 0.467 | 1.21 | 1.31 |
| Hf3–S15 | 2.526 | 1 | 0.466 | 1.21 | 1.31 |
| Hf2–S23 | 2.555 | 1 | 0.463 | 1.23 | 1.33 |
| Hf3–S20 | 2.557 | 1 | 0.439 | 1.23 | 1.33 |
| Hf3–S7 | 2.585 | 1 | 0.425 | 1.24 | 1.34 |
| Hf2–S8 | 2.596 | 1 | 0.407 | 1.25 | 1.35 |
| Hf2–S3 | 2.600 | 1 | 0.404 | 1.25 | 1.35 |
| Hf2–S20 | 2.601 | 1 | 0.393 | 1.25 | 1.35 |
| Hf2–S15 | 2.607 | 1 | 0.406 | 1.25 | 1.36 |
| Hf3–S6 | 2.612 | 1 | 0.382 | 1.25 | 1.36 |
| Hf1–S11 | 2.635 | 1 | 0.377 | 1.24 | 1.40 |
| Hf3–S8 | 2.642 | 1 | 0.362 | 1.24 | 1.40 |
| Hf1–S16 | 2.677 | 1 | 0.350 | 1.26 | 1.42 |
| Hf1–S6 | 2.732 | 1 | 0.307 | 1.28 | 1.45 |
| Hf2–S13 | 2.787 | 1 | 0.247 | 1.31 | 1.48 |
| Hf1–S7 | 2.803 | 1 | 0.261 | 1.32 | 1.49 |
| Hf2–Se7 | 2.814 | 1 | 0.293 | 1.29 | 1.52 |
| Hf1–Se8 | 2.928 | 1 | 0.239 | 1.35 | 1.58 |
| Ca1–S11 | 2.707 | 1 | 0.243 | 1.22 | 1.49 |
| Ca2–S4 | 2.757 | 1 | 0.210 | 1.24 | 1.52 |
| Ca2–S15 | 2.774 | 1 | 0.201 | 1.25 | 1.53 |
| Ca2–S9 | 2.799 | 1 | 0.188 | 1.26 | 1.54 |
| Ca1–S3 | 2.829 | 1 | 0.181 | 1.27 | 1.56 |
| Ca2–S16 | 2.856 | 1 | 0.163 | 1.29 | 1.57 |
| Ca2–S23 | 2.881 | 1 | 0.166 | 1.30 | 1.58 |
| Ca1–S15 | 2.898 | 1 | 0.154 | 1.30 | 1.59 |
| Ca1–S16 | 2.905 | 1 | 0.157 | 1.31 | 1.60 |
| Ca2–S5 | 3.010 | 1 | 0.123 | 1.35 | 1.66 |
| Ca1–S5 | 3.014 | 1 | 0.121 | 1.33 | 1.69 |
| Ca1–S13 | 3.030 | 1 | 0.111 | 1.36 | 1.67 |
| Ca2–S19 | 3.116 | 1 | 0.091 | 1.40 | 1.71 |
| Ca1–S19 | 3.139 | 1 | 0.086 | 1.38 | 1.76 |
| Ca1–Se3 | 3.023 | 1 | 0.139 | 1.33 | 1.69 |
| Hf1–Hf3 | 3.528 | 1 | 0.130 | 1.73 | 1.80 |
| Hf2–Hf3 | 3.621 | 1 | 0.136 | 1.85 | 1.77 |
| Ca2–Hf1 | 3.729 | 1 | 0.078 | 1.53 | 2.20 |

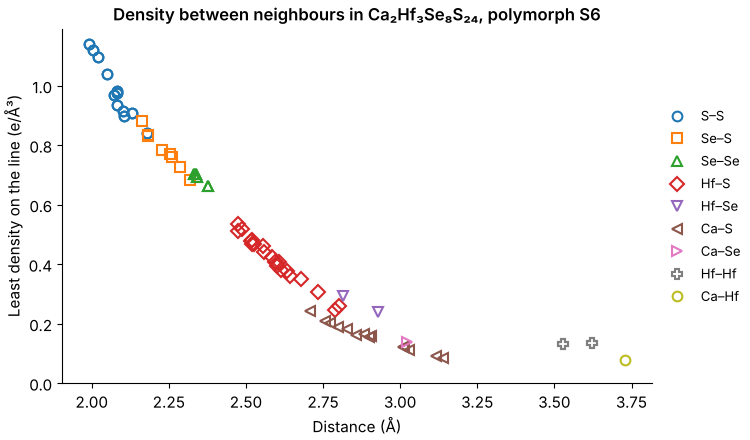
The least electron density on the straight line between each pair of neighbours, against their distance.

This is the density in e/Å³ along the densest contact of each pair of elements, against the share of the way from the first atom to the second.

| Share | S–S, 1.99 Å | Se–S, 2.16 Å | Se–Se, 2.33 Å | Hf–S, 2.48 Å | Hf–Se, 2.81 Å | Ca–S, 2.71 Å | Ca–Se, 3.02 Å | Hf–Hf, 3.62 Å | Ca–Hf, 3.73 Å |
| --- | --- | --- | --- | --- | --- | --- | --- | --- | --- |
| 0.15 | 17.3 | 38.9 | 29.5 | 37.9 | 21.7 | 5.97 | 5.34 | 8.42 | 3.69 |
| 0.20 | 4.53 | 11.5 | 7.89 | 11.6 | 7.43 | 4.01 | 3.08 | 2.76 | 1.45 |
| 0.25 | 1.91 | 3.73 | 2.64 | 5.26 | 3.17 | 2.16 | 1.41 | 0.911 | 0.493 |
| 0.30 | 1.44 | 1.74 | 1.38 | 2.53 | 1.36 | 1.04 | 0.599 | 0.346 | 0.18 |
| 0.35 | 1.31 | 1.18 | 0.996 | 1.28 | 0.626 | 0.512 | 0.27 | 0.189 | 0.0946 |
| 0.40 | 1.22 | 0.982 | 0.825 | 0.744 | 0.363 | 0.298 | 0.158 | 0.148 | 0.0783 |
| 0.45 | 1.16 | 0.899 | 0.734 | 0.561 | 0.294 | 0.243 | 0.14 | 0.138 | 0.0818 |
| 0.50 | 1.14 | 0.883 | 0.704 | 0.543 | 0.312 | 0.272 | 0.169 | 0.136 | 0.0906 |
| 0.55 | 1.16 | 0.923 | 0.733 | 0.622 | 0.38 | 0.357 | 0.234 | 0.137 | 0.101 |
| 0.60 | 1.21 | 1.01 | 0.823 | 0.771 | 0.496 | 0.5 | 0.341 | 0.146 | 0.116 |
| 0.65 | 1.3 | 1.13 | 0.994 | 0.977 | 0.675 | 0.71 | 0.508 | 0.184 | 0.153 |
| 0.70 | 1.43 | 1.28 | 1.38 | 1.22 | 0.936 | 0.978 | 0.76 | 0.336 | 0.28 |
| 0.75 | 1.9 | 1.56 | 2.64 | 1.46 | 1.42 | 1.27 | 1.17 | 0.893 | 0.754 |
| 0.80 | 4.53 | 3.07 | 7.89 | 2 | 3.15 | 1.63 | 2.34 | 2.73 | 2.39 |
| 0.85 | 17.3 | 12 | 29.5 | 6.31 | 12.9 | 4.09 | 9.11 | 8.38 | 7.56 |

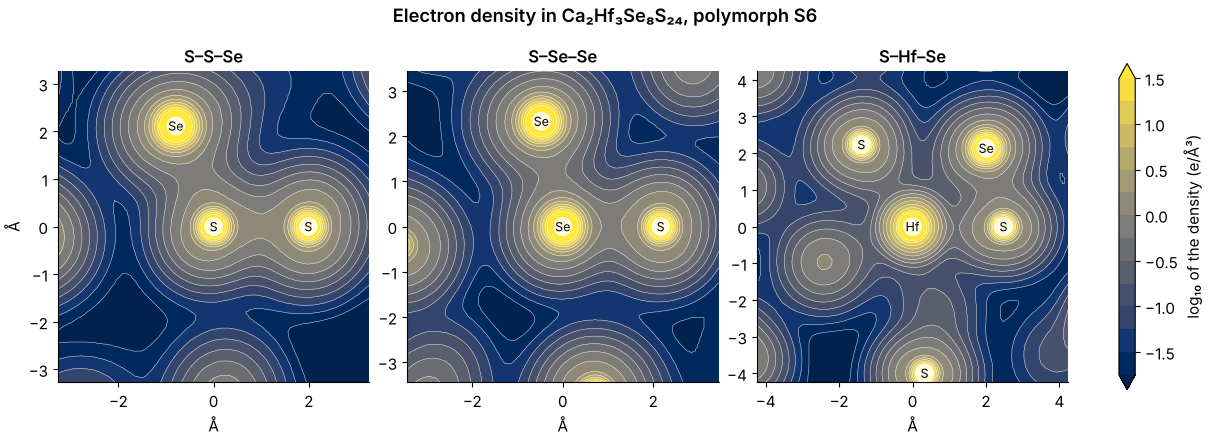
The density of all electrons in planes through S–S–Se, S–Se–Se and S–Hf–Se, with contours a quarter of a decade apart. Atoms within 0.35 Å of a plane are labelled.

The electron localisation function, ELF, is near 1 where electrons pair, 0.5 in a uniform gas, and near 0 between closed shells. It was found from the smooth valence orbitals on a grid of 54×54×84 points, so it is only qualitative near a nucleus, and means nothing inside the cores. These are its values along the same lines.

| Share | S–S | Se–S | Se–Se | Hf–S | Hf–Se | Ca–S | Ca–Se | Hf–Hf | Ca–Hf |
| --- | --- | --- | --- | --- | --- | --- | --- | --- | --- |
| 0.25 | 0.56 | 0.62 | 0.69 | 0.84 | 0.81 | 0.84 | 0.82 | 0.41 | 0.48 |
| 0.30 | 0.70 | 0.69 | 0.74 | 0.72 | 0.57 | 0.71 | 0.56 | 0.11 | 0.09 |
| 0.35 | 0.78 | 0.73 | 0.77 | 0.47 | 0.25 | 0.37 | 0.20 | 0.06 | 0.03 |
| 0.40 | 0.81 | 0.76 | 0.78 | 0.28 | 0.13 | 0.13 | 0.05 | 0.08 | 0.03 |
| 0.45 | 0.81 | 0.77 | 0.77 | 0.28 | 0.18 | 0.13 | 0.09 | 0.11 | 0.06 |
| 0.50 | 0.81 | 0.79 | 0.76 | 0.48 | 0.41 | 0.35 | 0.28 | 0.12 | 0.08 |
| 0.55 | 0.81 | 0.80 | 0.76 | 0.72 | 0.66 | 0.69 | 0.58 | 0.10 | 0.08 |
| 0.60 | 0.80 | 0.81 | 0.77 | 0.84 | 0.79 | 0.84 | 0.76 | 0.07 | 0.07 |
| 0.65 | 0.77 | 0.80 | 0.77 | 0.88 | 0.85 | 0.89 | 0.84 | 0.05 | 0.05 |
| 0.70 | 0.69 | 0.75 | 0.74 | 0.88 | 0.86 | 0.90 | 0.88 | 0.09 | 0.08 |
| 0.75 | 0.54 | 0.63 | 0.69 | 0.83 | 0.85 | 0.87 | 0.88 | 0.39 | 0.34 |

| Pair | Mean ELF where the density is least |
| --- | --- |
| S–S | 0.80 |
| Se–S | 0.77 |
| Se–Se | 0.76 |
| Hf–S | 0.31 |
| Hf–Se | 0.20 |
| Ca–S | 0.08 |
| Ca–Se | 0.07 |
| Hf–Hf | 0.13 |
| Ca–Hf | 0.04 |

Its maxima above 0.6 that lie over 0.45 Å from every nucleus mark bonding pairs, lone pairs, or the closed outer shell of an anion or a cation. One this close to a heavy atom can lie inside its core. In a void with almost no density the function is unreliable. Those over 0.5 Å beyond the nearest atom's covalent radius aren't listed. This is the highest beside each site.

| Nearest site | ELF | Fractional position | Distance (Å) | Next nearest | Its distance (Å) |
| --- | --- | --- | --- | --- | --- |
| S12 | 0.96 | 0.648 0.074 0.702 | 0.83 | S10 | 2.36 |
| S13 | 0.96 | 0.296 0.463 0.560 | 0.86 | S3 | 2.46 |
| S24 | 0.96 | 0.296 0.278 0.369 | 0.88 | S19 | 2.39 |
| Se2 | 0.96 | 0.481 0.611 0.083 | 0.90 | S21 | 2.57 |
| Se3 | 0.96 | 0.185 0.778 0.202 | 0.94 | S11 | 2.60 |
| S14 | 0.96 | 0.204 0.259 0.762 | 0.83 | S18 | 2.35 |
| S18 | 0.96 | 0.204 0.019 0.702 | 0.84 | S14 | 2.28 |
| Se5 | 0.96 | 0.241 0.648 0.917 | 0.90 | Se6 | 2.62 |
| S19 | 0.96 | 0.222 0.019 0.512 | 0.79 | Ca1 | 2.38 |
| S21 | 0.96 | 0.426 0.926 0.155 | 0.88 | Se3 | 2.52 |
| S10 | 0.96 | 0.778 0.019 0.905 | 0.80 | S12 | 2.42 |
| Se4 | 0.96 | 0.296 0.407 0.143 | 0.96 | S17 | 2.56 |
| Se8 | 0.96 | 0.889 0.037 0.036 | 0.86 | S1 | 2.51 |
| S17 | 0.95 | 0.222 0.167 0.083 | 0.82 | S22 | 2.40 |
| Se7 | 0.95 | 0.444 0.241 0.929 | 0.88 | S2 | 2.56 |
| Se6 | 0.95 | 0.241 0.963 0.976 | 0.92 | Se5 | 2.67 |
| Se1 | 0.95 | 0.944 0.648 0.024 | 0.86 | Se5 | 2.51 |
| S22 | 0.95 | 0.889 0.389 0.012 | 0.80 | S17 | 2.43 |
| S7 | 0.95 | 0.463 0.000 0.333 | 0.80 | S24 | 2.44 |
| S8 | 0.95 | 0.593 0.833 0.726 | 0.84 | S20 | 2.50 |
| S20 | 0.95 | 0.907 0.593 0.726 | 0.89 | S8 | 2.63 |
| S6 | 0.94 | 0.796 0.722 0.286 | 0.86 | S5 | 2.58 |
| S4 | 0.94 | 0.537 0.444 0.274 | 0.83 | S9 | 2.51 |
| S9 | 0.94 | 0.833 0.444 0.202 | 0.80 | S4 | 2.49 |
| S23 | 0.94 | 0.926 0.204 0.714 | 0.83 | S12 | 2.47 |
| S3 | 0.94 | 0.204 0.704 0.643 | 0.86 | Ca1 | 2.19 |
| S11 | 0.94 | 0.167 0.074 0.250 | 0.82 | Se3 | 2.53 |
| S5 | 0.94 | 0.981 0.500 0.440 | 0.84 | Ca2 | 2.25 |
| S1 | 0.94 | 0.574 0.111 0.107 | 0.87 | Se8 | 2.66 |
| S2 | 0.94 | 0.574 0.481 0.940 | 0.88 | Se7 | 2.67 |
| S15 | 0.91 | 0.463 0.648 0.476 | 0.84 | Ca1 | 2.12 |
| S16 | 0.90 | 0.963 0.926 0.512 | 0.85 | Ca1 | 2.14 |
| Hf1 | 0.88 | 0.833 0.093 0.321 | 0.52 | S16 | 2.25 |
| Hf3 | 0.88 | 0.685 0.815 0.524 | 0.56 | S8 | 2.19 |
| Hf2 | 0.88 | 0.648 0.481 0.702 | 0.54 | S20 | 2.15 |
| Ca1 | 0.87 | 0.222 0.833 0.488 | 0.63 | S19 | 2.54 |
| Ca2 | 0.87 | 0.778 0.296 0.488 | 0.62 | S16 | 2.52 |

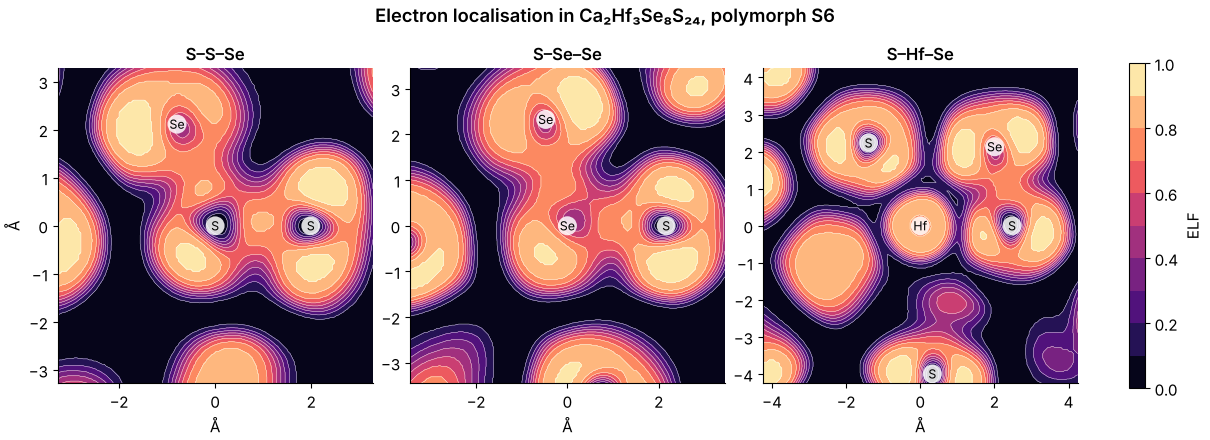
The electron localisation function of the valence electrons in planes through S–S–Se, S–Se–Se and S–Hf–Se. Atoms within 0.35 Å of a plane are labelled, and values inside their cores mean nothing. Any specks or ragged edges where the density is low are numerical noise.

VASP averages an electron's electrostatic energy in the smooth density over a small sphere round each nucleus. Between atoms of one element, a lower energy tends to bind the core electrons more tightly. It isn't a core level, which also feels exchange and correlation, and the true shape of the atom's own shells inside its sphere. So calculated core levels can split by more or less. These are VASP's values in eV, with the atoms in order of atomic number.

```
 average (electrostatic) potential at core
       1-141.0397       2-141.0852       3-141.7549       4-140.7608       5-141.6855
       6-141.5736       7-141.4739       8-141.5945       9-141.0114      10-141.9742
      11-140.8751      12-142.1551      13-143.0336      14-142.8009      15-140.2298
      16-140.2059      17-141.9680      18-142.8427      19-142.9215      20-141.6798
      21-141.8223      22-141.8952      23-141.1534      24-142.5646      25-100.3826
      26-100.1698      27 -59.7053      28 -59.7440      29 -59.7984      30 -59.5984
      31 -59.6242      32 -59.5613      33 -60.2393      34 -59.8536      35 -95.4103
      36 -95.6408      37 -95.6155
```

| Site | Energy at the core (eV) | Below the element's mean (eV) | Madelung potential of the Bader charges (V) | Of the nominal charges (V) |
| --- | --- | --- | --- | --- |
| Ca1 | -100.383 | +0.11 | -9.23 | -37.77 |
| Ca2 | -100.170 | -0.11 | -9.66 | -43.60 |
| Hf1 | -95.410 | -0.15 | -14.08 | -31.42 |
| Hf2 | -95.641 | +0.09 | -13.26 | -48.48 |
| Hf3 | -95.615 | +0.06 | -13.59 | -58.47 |
| Se1 | -59.705 | -0.06 | -1.98 | +24.02 |
| Se2 | -59.744 | -0.02 | -3.74 | +10.60 |
| Se3 | -59.798 | +0.03 | -1.85 | -12.98 |
| Se4 | -59.598 | -0.17 | -2.83 | +2.51 |
| Se5 | -59.624 | -0.14 | -1.65 | +15.22 |
| Se6 | -59.561 | -0.20 | -1.19 | +14.49 |
| Se7 | -60.239 | +0.47 | -1.51 | -20.77 |
| Se8 | -59.854 | +0.09 | -2.08 | -0.92 |
| S1 | -141.040 | -0.63 | +4.07 | +38.78 |
| S2 | -141.085 | -0.59 | +4.63 | +33.35 |
| S3 | -141.755 | +0.08 | +6.24 | -4.14 |
| S4 | -140.761 | -0.91 | +5.35 | +8.14 |
| S5 | -141.685 | +0.01 | +7.90 | -5.67 |
| S6 | -141.574 | -0.10 | +6.01 | +14.22 |
| S7 | -141.474 | -0.20 | +6.35 | -3.93 |
| S8 | -141.595 | -0.08 | +6.42 | -8.39 |
| S9 | -141.011 | -0.66 | +4.69 | +19.72 |
| S10 | -141.974 | +0.30 | -0.42 | +25.00 |
| S11 | -140.875 | -0.80 | +7.11 | +24.76 |
| S12 | -142.155 | +0.48 | -1.54 | -11.93 |
| S13 | -143.034 | +1.36 | +2.93 | -20.52 |
| S14 | -142.801 | +1.13 | -0.81 | -20.71 |
| S15 | -140.230 | -1.44 | +14.92 | -4.00 |
| S16 | -140.206 | -1.47 | +14.68 | -5.61 |
| S17 | -141.968 | +0.30 | -1.63 | +40.93 |
| S18 | -142.843 | +1.17 | -0.75 | -23.12 |
| S19 | -142.922 | +1.25 | +2.64 | -28.25 |
| S20 | -141.680 | +0.01 | +6.50 | -8.65 |
| S21 | -141.822 | +0.15 | -0.67 | +42.48 |
| S22 | -141.895 | +0.22 | -1.46 | +33.51 |
| S23 | -141.153 | -0.52 | +6.99 | -12.00 |
| S24 | -142.565 | +0.89 | -0.95 | -20.93 |

The Madelung potentials are Ewald sums over point charges at the other nuclei. A higher one binds electrons more tightly, but it leaves out the atom's own charge and the shapes of its neighbours, so it need not follow small shifts. Their energy, E = ½ Σ qV, is -2.62 eV per atom with the Bader charges and -10.72 with the nominal ones.

## Thermal expansion and heat capacity of polymorph S6

The phonons here are calculated in the learned interatomic potential that was used for the structure search.

A harmonic crystal doesn't expand. A real one does because its frequencies change with strain, so that straining it can lower the phonons' free energy at the cost of some elastic energy. Two routes are taken. The first expands to first order about the static structure, which gives every direction. The second finds the least of the free energy over several volumes, which also gives the bulk modulus against temperature, but it keeps the static shape of the cell at each volume. Neither includes the change of frequency that the phonons' own amplitudes bring.

### Polymorph S6

The structure (P1, 37 atoms) was taken from DFT and relaxed again in the learned potential, since phonons need a structure at rest in the forces that are used. Its volume went from 25.302 to 25.015 Å³ per atom, a change of −1.1%, and the furthest that an atom moved within the cell was 0.094 Å. The conventional cell is then a = 8.565, b = 8.827 and c = 13.772 Å, with α = 71.7°, β = 84.9° and γ = 69.5°.

The force constants come from moving each of the 37 atoms of the primitive cell by ±0.02 Å along three axes, in a supercell of 1702 atoms whose shortest repeat is 36.9 Å. On a mesh of 8×10×6 wave vectors, which avoids Γ, the frequencies reach 15.63 THz and average 6.34 THz. The lowest is 0.14 THz, so none is imaginary.

The mesh's modes are spread as follows, per atom of the crystal. Each mode is divided among the elements by their shares of its kinetic energy.

| Frequency (THz) | All | S | Ca | Se | Hf |
| --- | --- | --- | --- | --- | --- |
| 0.00 to 0.52 | 0.0185 | 0.0064 | 0.0005 | 0.0077 | 0.0038 |
| 0.52 to 1.04 | 0.1425 | 0.0343 | 0.0020 | 0.0895 | 0.0167 |
| 1.04 to 1.56 | 0.1474 | 0.0534 | 0.0038 | 0.0677 | 0.0225 |
| 1.56 to 2.08 | 0.1931 | 0.0884 | 0.0066 | 0.0721 | 0.0260 |
| 2.08 to 2.61 | 0.1911 | 0.0847 | 0.0059 | 0.0676 | 0.0329 |
| 2.61 to 3.13 | 0.1581 | 0.0737 | 0.0136 | 0.0453 | 0.0255 |
| 3.13 to 3.65 | 0.1532 | 0.0747 | 0.0163 | 0.0372 | 0.0249 |
| 3.65 to 4.17 | 0.1724 | 0.0976 | 0.0210 | 0.0373 | 0.0164 |
| 4.17 to 4.69 | 0.1225 | 0.0778 | 0.0093 | 0.0238 | 0.0116 |
| 4.69 to 5.21 | 0.1070 | 0.0766 | 0.0087 | 0.0170 | 0.0047 |
| 5.21 to 5.73 | 0.0898 | 0.0631 | 0.0151 | 0.0072 | 0.0043 |
| 5.73 to 6.25 | 0.0997 | 0.0813 | 0.0052 | 0.0102 | 0.0030 |
| 6.25 to 6.77 | 0.1075 | 0.0926 | 0.0106 | 0.0012 | 0.0031 |
| 6.77 to 7.30 | 0.0811 | 0.0746 | 0.0026 | 0.0008 | 0.0030 |
| 7.30 to 7.82 | 0.1613 | 0.1159 | 0.0102 | 0.0285 | 0.0067 |
| 7.82 to 8.34 | 0.2179 | 0.1242 | 0.0055 | 0.0783 | 0.0099 |
| 8.34 to 8.86 | 0.1358 | 0.1070 | 0.0093 | 0.0044 | 0.0152 |
| 8.86 to 9.38 | 0.1260 | 0.0990 | 0.0150 | 0.0022 | 0.0099 |
| 9.38 to 9.90 | 0.0077 | 0.0064 | 0.0002 | 0.0001 | 0.0009 |
| 9.90 to 10.42 | 0.0801 | 0.0670 | 0.0004 | 0.0115 | 0.0011 |
| 10.42 to 10.94 | 0.0280 | 0.0218 | 0.0000 | 0.0062 | 0.0000 |
| 10.94 to 11.46 | 0.0270 | 0.0197 | 0.0000 | 0.0073 | 0.0000 |
| 11.46 to 11.99 | 0.0541 | 0.0404 | 0.0002 | 0.0135 | 0.0000 |
| 11.99 to 12.51 | 0.0270 | 0.0270 | 0.0000 | 0.0000 | 0.0000 |
| 12.51 to 13.03 | 0.0382 | 0.0296 | 0.0000 | 0.0082 | 0.0004 |
| 13.03 to 13.55 | 0.0429 | 0.0393 | 0.0000 | 0.0034 | 0.0002 |
| 13.55 to 14.07 | 0.0270 | 0.0270 | 0.0000 | 0.0000 | 0.0000 |
| 14.59 to 15.11 | 0.2162 | 0.2154 | 0.0001 | 0.0004 | 0.0003 |
| 15.11 to 15.63 | 0.0270 | 0.0269 | 0.0000 | 0.0000 | 0.0001 |

#### Heat capacity and entropy

With x = hν/kT, a mode adds k·x²eˣ/(eˣ − 1)² to the heat capacity, k[x/(eˣ − 1) − ln(1 − e⁻ˣ)] to the entropy, and hν/2 + kT ln(1 − e⁻ˣ) to the free energy. These are averaged over the mesh, and given per atom. The mean square frequency is 57.33 THz², which corresponds to a Debye temperature of (h/k)·√(5⟨ν²⟩/3) = 469 K.

| T (K) | Free energy (meV) | Energy (meV) | Entropy (k) | Cv (k) | Cv (J/(g K)) |
| --- | --- | --- | --- | --- | --- |
| 0 | 39.32 | 39.32 | 0.0000 | 0.0000 | 0.0000 |
| 30 | 39.06 | 39.81 | 0.2910 | 0.4886 | 0.0745 |
| 40 | 38.74 | 40.32 | 0.4599 | 0.6922 | 0.1056 |
| 50 | 38.26 | 41.00 | 0.6349 | 0.8809 | 0.1344 |
| 75 | 36.42 | 43.36 | 1.0732 | 1.2966 | 0.1978 |
| 100 | 33.65 | 46.53 | 1.4945 | 1.6360 | 0.2495 |
| 125 | 30.00 | 50.36 | 1.8896 | 1.9041 | 0.2904 |
| 150 | 25.53 | 54.69 | 2.2560 | 2.1124 | 0.3222 |
| 200 | 14.37 | 64.46 | 2.9064 | 2.3988 | 0.3659 |
| 250 | 0.62 | 75.21 | 3.4620 | 2.5742 | 0.3926 |
| 300 | −15.35 | 86.55 | 3.9419 | 2.6859 | 0.4097 |
| 350 | −33.26 | 98.30 | 4.3619 | 2.7601 | 0.4210 |
| 400 | −52.87 | 110.31 | 4.7340 | 2.8115 | 0.4289 |
| 450 | −74.00 | 122.50 | 5.0674 | 2.8483 | 0.4345 |
| 500 | −96.49 | 134.84 | 5.3690 | 2.8755 | 0.4386 |
| 600 | −145.10 | 159.79 | 5.8968 | 2.9120 | 0.4442 |
| 700 | −197.90 | 184.99 | 6.3475 | 2.9347 | 0.4476 |
| 800 | −254.33 | 210.34 | 6.7404 | 2.9496 | 0.4499 |
| 900 | −313.94 | 235.81 | 7.0884 | 2.9600 | 0.4515 |
| 1000 | −376.39 | 261.35 | 7.4007 | 2.9675 | 0.4526 |

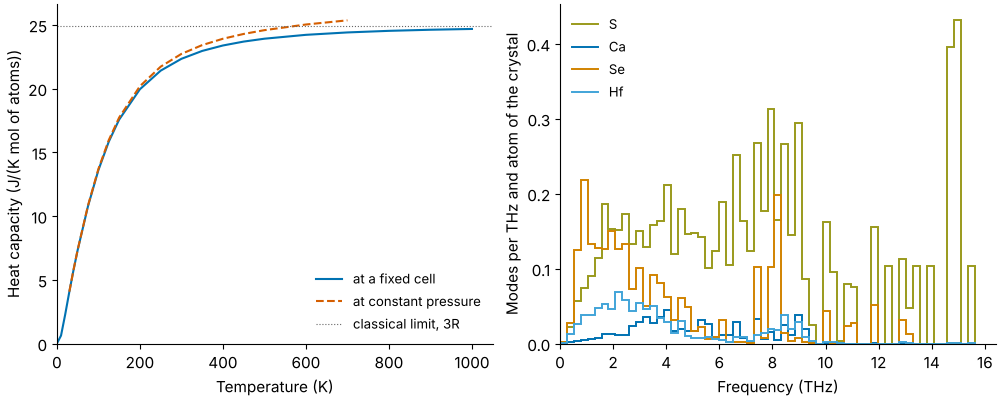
The lattice's heat capacity in S6 (left), and the density of the phonons from which it comes, divided among the elements by their shares of each mode's kinetic energy (right). The curve at constant pressure ends before the strain from warming passes 1.7% in the mean or 3% in one direction.

#### Stiffness

The cell was strained by ±0.6% in each of the six Voigt directions, with shears as engineering strains, and its atoms were relaxed each time. x, y and z are the Cartesian axes in which the conventional cell's unit vectors are a = (1.000, 0.000, 0.000), b = (0.351, 0.936, 0.000), c = (0.090, 0.301, 0.949). Stresses are in GPa, and positive in tension.

| Strain | xx | yy | zz | yz | xz | xy | Energy (meV/atom) | Largest shift (Å) |
| --- | --- | --- | --- | --- | --- | --- | --- | --- |
| +xx | 0.208 | 0.083 | 0.073 | −0.005 | −0.015 | 0.002 | 0.099 | 0.025 |
| −xx | −0.219 | −0.089 | −0.078 | 0.005 | 0.014 | 0.000 | 0.103 | 0.025 |
| +yy | 0.083 | 0.209 | 0.050 | −0.007 | −0.003 | 0.017 | 0.100 | 0.014 |
| −yy | −0.089 | −0.223 | −0.052 | 0.006 | 0.003 | −0.018 | 0.104 | 0.015 |
| +zz | 0.073 | 0.048 | 0.137 | −0.003 | 0.003 | −0.002 | 0.065 | 0.033 |
| −zz | −0.079 | −0.054 | −0.147 | 0.005 | −0.004 | 0.003 | 0.068 | 0.032 |
| +yz | −0.005 | −0.008 | −0.007 | 0.033 | −0.008 | 0.002 | 0.016 | 0.025 |
| −yz | 0.004 | 0.005 | 0.002 | −0.032 | 0.009 | −0.002 | 0.015 | 0.027 |
| +xz | −0.015 | −0.003 | 0.004 | −0.008 | 0.057 | −0.009 | 0.028 | 0.023 |
| −xz | 0.014 | 0.002 | −0.004 | 0.008 | −0.059 | 0.010 | 0.028 | 0.022 |
| +xy | 0.000 | 0.016 | −0.003 | 0.002 | −0.010 | 0.058 | 0.028 | 0.025 |
| −xy | −0.002 | −0.019 | 0.003 | −0.002 | 0.010 | −0.057 | 0.027 | 0.026 |

Each column of the stiffness is the difference between two such stresses over 0.012. So C₁₁ = (0.208 − (−0.219))/0.012 = 35.6 GPa. Making the matrix symmetric and giving it the relaxed structure's symmetry changes no entry by more than 0.1 GPa.

| C (GPa) | xx | yy | zz | yz | xz | xy |
| --- | --- | --- | --- | --- | --- | --- |
| xx | 35.6 | 14.4 | 12.6 | −0.8 | −2.4 | 0.2 |
| yy | 14.4 | 36.0 | 8.5 | −1.1 | −0.5 | 2.9 |
| zz | 12.6 | 8.5 | 23.6 | −0.7 | 0.6 | −0.5 |
| yz | −0.8 | −1.1 | −0.7 | 5.4 | −1.3 | 0.4 |
| xz | −2.4 | −0.5 | 0.6 | −1.3 | 9.7 | −1.6 |
| xy | 0.2 | 2.9 | −0.5 | 0.4 | −1.6 | 9.6 |

Its least eigenvalue is 5.0 GPa, so it resists every strain. Its inverse is the compliance S, and one over the sum of S's upper left nine entries is the static bulk modulus under even pressure, 17.2 GPa.

#### Grüneisen parameters

The force constants were calculated again in each of the twelve strained cells. A mode with eigenvector e and angular frequency ω then has γᵢ = −⟨e|∂D/∂εᵢ|e⟩/(2ω²) = −∂ln ω/∂εᵢ, where D is the dynamical matrix, and its volume parameter is the mean of γ along x, y and z. The optical modes at Γ are these. Modes within 0.005 THz share their mean. No separate long-range electric term is added to the phonons, so the splitting of longitudinal from transverse optical modes is missing at Γ and rough near it.

| Mode | THz | Mostly | γ xx | γ yy | γ zz | γ volume |
| --- | --- | --- | --- | --- | --- | --- |
| 4 | 0.72 | Se 64% | 1.50 | 2.76 | 5.51 | 3.26 |
| 5 | 0.81 | Se 62% | 0.39 | 1.86 | 1.55 | 1.27 |
| 6 | 0.92 | Se 75% | 0.37 | 3.92 | 1.54 | 1.94 |
| 7 | 0.94 | Se 82% | 1.90 | 2.65 | 4.24 | 2.93 |
| 8 | 1.16 | Se 48% | 1.56 | 2.19 | 2.86 | 2.20 |
| 9 | 1.20 | Se 47% | 1.15 | 0.86 | 0.10 | 0.70 |
| 10 | 1.37 | Se 53% | −0.44 | 2.37 | 1.56 | 1.16 |
| 11 | 1.47 | Se 46% | 1.18 | 1.18 | 2.00 | 1.46 |
| 12 | 1.57 | Se 55% | 1.15 | 1.94 | 1.91 | 1.67 |
| 13 | 1.58 | S 55% | 1.19 | 1.49 | 3.66 | 2.11 |
| 14 | 1.66 | S 66% | 0.45 | 0.36 | 2.87 | 1.23 |
| 15 | 1.78 | S 60% | 0.36 | 1.02 | 2.76 | 1.38 |
| 16 | 1.85 | Se 50% | 1.29 | 1.44 | 1.73 | 1.48 |
| 17 | 1.97 | Se 45% | 0.75 | 0.49 | 0.82 | 0.69 |
| 18 | 2.04 | Se 47% | −0.23 | 0.94 | 1.68 | 0.80 |
| 19 | 2.09 | S 46% | 0.78 | 1.21 | 1.08 | 1.03 |
| 20 | 2.18 | S 46% | 1.41 | 1.07 | 2.17 | 1.55 |
| 21 | 2.20 | Se 45% | 0.47 | 1.42 | 2.14 | 1.35 |
| 22 | 2.33 | S 56% | 0.11 | 0.22 | 1.84 | 0.72 |
| 23 | 2.48 | S 58% | 0.62 | 0.95 | 1.26 | 0.94 |
| 24 | 2.49 | Se 60% | 1.08 | 0.72 | 0.77 | 0.86 |
| 25 | 2.55 | Se 45% | 0.14 | 0.78 | 0.60 | 0.50 |
| 26 | 2.59 | S 60% | 0.50 | 1.10 | 1.86 | 1.15 |
| 27 | 2.65 | S 57% | 1.53 | 1.30 | 1.27 | 1.37 |
| 28 | 2.72 | S 52% | 0.98 | 1.56 | 1.00 | 1.18 |
| 29 | 2.86 | S 40% | 0.08 | 0.98 | 0.75 | 0.60 |
| 30 | 3.00 | Se 57% | 0.90 | 1.53 | 1.01 | 1.15 |
| 31 | 3.08 | S 37% | 0.91 | 0.69 | 0.75 | 0.78 |
| 32 | 3.20 | S 53% | 0.78 | 0.92 | 0.64 | 0.78 |
| 33 | 3.27 | S 42% | 1.05 | 1.52 | 0.65 | 1.07 |
| 34 | 3.34 | S 61% | 0.22 | 1.06 | 1.55 | 0.94 |
| 35 | 3.43 | S 49% | 0.87 | 0.83 | 1.17 | 0.96 |
| 36 | 3.47 | S 45% | 0.32 | 0.76 | 0.57 | 0.55 |
| 37 | 3.58 | S 58% | 1.12 | 0.64 | 0.87 | 0.88 |
| 38 | 3.63 | Se 62% | 0.67 | 0.59 | 0.38 | 0.55 |
| 39 | 3.74 | S 59% | 0.63 | 0.55 | 0.84 | 0.67 |
| 40 | 3.76 | S 53% | 1.55 | 1.06 | 0.34 | 0.98 |
| 41 | 3.87 | S 68% | 0.90 | 0.71 | 0.45 | 0.69 |
| 42 | 4.06 | S 77% | 0.55 | 0.40 | 0.67 | 0.54 |
| 43 | 4.09 | S 44% | 1.21 | 1.21 | 0.53 | 0.98 |
| 44 | 4.15 | S 61% | 1.62 | 1.55 | 0.68 | 1.28 |
| 45 | 4.37 | S 61% | 0.84 | 1.23 | 0.45 | 0.84 |
| 46 | 4.45 | S 71% | 0.82 | 1.18 | 0.55 | 0.85 |
| 47 | 4.56 | Se 41% | 0.76 | 0.74 | 0.79 | 0.76 |
| 48 | 4.65 | S 80% | 0.47 | 0.62 | 0.42 | 0.50 |
| 49 | 4.71 | S 75% | 0.24 | −0.17 | 0.57 | 0.21 |
| 50 | 4.79 | S 62% | 0.71 | 1.11 | 0.46 | 0.76 |
| 51 | 4.95 | S 72% | 0.57 | 1.03 | 0.44 | 0.68 |
| 52 | 5.15 | S 93% | 0.47 | 0.55 | 0.38 | 0.46 |
| 53 | 5.27 | S 78% | 0.89 | 1.67 | 0.41 | 0.99 |
| 54 | 5.30 | S 72% | 0.92 | 1.01 | 0.37 | 0.77 |
| 55 | 5.67 | S 72% | 1.06 | 0.90 | 0.55 | 0.84 |
| 56 | 5.77 | S 68% | 0.91 | 0.84 | 0.31 | 0.69 |
| 57 | 5.96 | S 78% | 0.86 | 0.80 | 0.29 | 0.65 |
| 58 | 6.15 | S 76% | 0.38 | 0.25 | 0.57 | 0.40 |
| 59 | 6.19 | S 87% | 0.77 | 0.36 | 0.52 | 0.55 |
| 60 | 6.34 | S 84% | 0.86 | 0.28 | 0.27 | 0.47 |
| 61 | 6.54 | S 81% | 0.80 | 0.82 | 0.65 | 0.76 |
| 62 | 6.63 | S 89% | 0.67 | 0.69 | 0.33 | 0.56 |
| 63 | 6.69 | S 87% | 0.13 | −0.02 | 0.75 | 0.29 |
| 64 | 6.93 | S 90% | 0.28 | 0.22 | 0.36 | 0.28 |
| 65 | 6.97 | S 91% | 0.44 | 0.38 | 0.63 | 0.48 |
| 66 | 7.28 | S 97% | 0.53 | 0.24 | 0.30 | 0.35 |
| 67 | 7.41 | S 84% | 0.69 | 0.22 | 0.31 | 0.41 |
| 68 | 7.43 | S 69% | 0.26 | 0.19 | 0.26 | 0.24 |
| 69 | 7.47 | Se 61% | 0.22 | 0.10 | 0.32 | 0.21 |
| 70 | 7.48 | S 68% | 0.41 | 0.07 | 0.25 | 0.24 |
| 71 | 7.64 | S 85% | 0.60 | 0.62 | 0.22 | 0.48 |
| 72 | 7.77 | S 86% | 1.02 | 0.89 | 0.13 | 0.68 |
| 73 | 7.80 | S 87% | 0.58 | 0.43 | 0.24 | 0.42 |
| 74 | 7.91 | S 83% | −0.06 | 0.71 | 0.29 | 0.31 |
| 75 | 7.95 | Se 82% | 0.13 | 0.18 | 0.18 | 0.16 |
| 76 | 8.05 | S 89% | 0.27 | 0.68 | 0.25 | 0.40 |
| 77 | 8.15 | S 79% | 0.26 | 0.58 | 0.25 | 0.36 |
| 78 | 8.21 | Se 82% | 0.13 | 0.13 | 0.15 | 0.14 |
| 79 | 8.30 | S 71% | 0.49 | 0.52 | 0.11 | 0.37 |
| 80 | 8.32 | Se 78% | 0.27 | 0.31 | 0.11 | 0.23 |
| 81 | 8.34 | S 84% | 0.40 | 0.34 | 0.35 | 0.36 |
| 82 | 8.39 | S 71% | 0.19 | 0.28 | 0.16 | 0.21 |
| 83 | 8.44 | S 78% | 0.46 | 0.57 | 0.24 | 0.42 |
| 84 | 8.57 | S 75% | 0.31 | 0.10 | 0.35 | 0.25 |
| 85 | 8.65 | S 84% | 0.38 | 0.28 | 0.25 | 0.31 |
| 86 | 8.86 | S 86% | 0.57 | 0.49 | 0.14 | 0.40 |
| 87 | 8.90 | S 86% | 0.39 | 0.68 | 0.14 | 0.40 |
| 88 | 8.97 | S 86% | 0.39 | 0.40 | 0.53 | 0.44 |
| 89 | 9.07 | S 59% | 0.44 | 0.43 | 0.62 | 0.50 |
| 90 | 9.25 | S 81% | 0.60 | 0.60 | 0.10 | 0.44 |
| 91 | 10.03 | S 77% | −0.16 | 0.13 | 0.30 | 0.09 |
| 92 | 10.11 | S 79% | 0.07 | 0.11 | 0.36 | 0.18 |
| 93 | 10.26 | S 96% | 0.93 | 1.48 | −0.05 | 0.79 |
| 94 | 10.76 | S 77% | −0.11 | 0.09 | 0.02 | 0.00 |
| 95 | 11.04 | S 73% | 0.17 | 0.04 | 0.38 | 0.20 |
| 96 | 11.79 | S 75% | 0.02 | 0.13 | 0.23 | 0.13 |
| 97 | 11.93 | S 74% | 0.16 | −0.07 | 0.08 | 0.06 |
| 98 | 12.41 | S 100% | 0.06 | 0.21 | 0.24 | 0.17 |
| 99 | 12.96 | S 77% | 0.04 | −0.05 | 0.00 | 0.00 |
| 100 | 13.02 | S 78% | 0.07 | −0.05 | −0.03 | 0.00 |
| 101 | 13.42 | S 100% | 0.41 | 0.17 | −0.06 | 0.18 |
| 102 | 13.94 | S 100% | 0.12 | −0.01 | 0.07 | 0.06 |
| 103 | 14.60 | S 100% | 0.38 | 0.12 | 0.10 | 0.20 |
| 104 | 14.62 | S 100% | 0.36 | 0.38 | 0.02 | 0.25 |
| 105 | 14.75 | S 100% | 0.09 | 0.18 | −0.13 | 0.05 |
| 106 | 14.84 | S 99% | −0.02 | 0.03 | −0.09 | −0.03 |
| 107 | 14.85 | S 100% | 0.07 | −0.02 | −0.08 | −0.01 |
| 108 | 14.90 | S 100% | 0.08 | 0.00 | 0.03 | 0.04 |
| 109 | 14.95 | S 99% | 0.09 | 0.19 | −0.05 | 0.07 |
| 110 | 15.09 | S 100% | 0.11 | 0.01 | −0.09 | 0.01 |
| 111 | 15.63 | S 100% | 0.02 | −0.04 | −0.05 | −0.02 |

Over the whole mesh, with the branches numbered by frequency at each wave vector:

| Branch | Range (THz) | Mean γ | Its standard deviation | Heat capacity at 300 K (k) | Mostly |
| --- | --- | --- | --- | --- | --- |
| 1 | 0.14 to 0.66 | 1.71 | 1.26 | 0.999 | Se 47% |
| 2 | 0.17 to 0.80 | 2.33 | 0.70 | 0.999 | Se 60% |
| 3 | 0.26 to 0.85 | 2.41 | 0.64 | 0.999 | Se 65% |
| 4 | 0.66 to 0.91 | 2.38 | 0.42 | 0.999 | Se 66% |
| 5 | 0.75 to 1.04 | 2.38 | 0.55 | 0.998 | Se 61% |
| 6 | 0.89 to 1.13 | 2.05 | 0.62 | 0.998 | Se 58% |
| 7 | 0.94 to 1.22 | 1.71 | 0.41 | 0.997 | Se 52% |
| 8 | 1.11 to 1.30 | 1.59 | 0.31 | 0.997 | Se 50% |
| 9 | 1.20 to 1.37 | 1.72 | 0.34 | 0.996 | Se 50% |
| 10 | 1.27 to 1.45 | 1.86 | 0.37 | 0.996 | Se 44% |
| 11 | 1.33 to 1.54 | 1.79 | 0.31 | 0.995 | Se 40% |
| 12 | 1.49 to 1.65 | 1.67 | 0.31 | 0.995 | S 43% |
| 13 | 1.56 to 1.72 | 1.75 | 0.33 | 0.994 | S 49% |
| 14 | 1.66 to 1.77 | 1.72 | 0.36 | 0.994 | S 54% |
| 15 | 1.72 to 1.85 | 1.58 | 0.29 | 0.993 | S 48% |
| 16 | 1.78 to 1.94 | 1.40 | 0.24 | 0.993 | S 44% |
| 17 | 1.87 to 1.99 | 1.02 | 0.28 | 0.992 | Se 44% |
| 18 | 1.97 to 2.07 | 0.97 | 0.17 | 0.991 | S 44% |
| 19 | 2.04 to 2.13 | 1.16 | 0.18 | 0.991 | S 42% |
| 20 | 2.09 to 2.18 | 1.08 | 0.19 | 0.990 | Se 40% |
| 21 | 2.17 to 2.28 | 1.11 | 0.17 | 0.990 | S 43% |
| 22 | 2.21 to 2.37 | 0.96 | 0.17 | 0.989 | S 45% |
| 23 | 2.33 to 2.47 | 1.09 | 0.12 | 0.988 | S 48% |
| 24 | 2.39 to 2.52 | 1.02 | 0.15 | 0.987 | S 52% |
| 25 | 2.49 to 2.59 | 0.84 | 0.19 | 0.986 | Se 42% |
| 26 | 2.53 to 2.66 | 0.89 | 0.19 | 0.986 | S 43% |
| 27 | 2.61 to 2.76 | 0.99 | 0.18 | 0.985 | S 54% |
| 28 | 2.72 to 2.83 | 0.96 | 0.14 | 0.984 | S 48% |
| 29 | 2.82 to 2.95 | 0.91 | 0.18 | 0.982 | S 40% |
| 30 | 2.92 to 3.04 | 0.98 | 0.12 | 0.981 | S 45% |
| 31 | 2.99 to 3.10 | 1.00 | 0.13 | 0.981 | S 45% |
| 32 | 3.03 to 3.21 | 0.95 | 0.20 | 0.979 | S 54% |
| 33 | 3.13 to 3.33 | 0.90 | 0.13 | 0.978 | S 51% |
| 34 | 3.29 to 3.41 | 0.88 | 0.08 | 0.976 | S 44% |
| 35 | 3.36 to 3.51 | 0.79 | 0.08 | 0.975 | S 53% |
| 36 | 3.44 to 3.55 | 0.78 | 0.07 | 0.974 | S 50% |
| 37 | 3.53 to 3.64 | 0.74 | 0.14 | 0.973 | S 45% |
| 38 | 3.63 to 3.75 | 0.77 | 0.16 | 0.972 | S 45% |
| 39 | 3.69 to 3.80 | 0.91 | 0.16 | 0.970 | S 45% |
| 40 | 3.77 to 3.93 | 0.67 | 0.17 | 0.969 | S 63% |
| 41 | 3.87 to 4.03 | 0.73 | 0.14 | 0.968 | S 62% |
| 42 | 3.95 to 4.10 | 0.80 | 0.13 | 0.966 | S 59% |
| 43 | 4.03 to 4.15 | 0.80 | 0.16 | 0.965 | S 61% |
| 44 | 4.09 to 4.22 | 0.96 | 0.21 | 0.964 | S 60% |
| 45 | 4.24 to 4.39 | 0.87 | 0.06 | 0.961 | S 67% |
| 46 | 4.39 to 4.47 | 0.89 | 0.06 | 0.959 | S 73% |
| 47 | 4.54 to 4.62 | 0.68 | 0.08 | 0.957 | S 44% |
| 48 | 4.62 to 4.69 | 0.39 | 0.16 | 0.955 | S 71% |
| 49 | 4.68 to 4.76 | 0.53 | 0.16 | 0.954 | S 65% |
| 50 | 4.74 to 4.85 | 0.70 | 0.10 | 0.952 | S 65% |
| 51 | 4.93 to 5.04 | 0.63 | 0.04 | 0.949 | S 70% |
| 52 | 5.12 to 5.18 | 0.49 | 0.05 | 0.945 | S 87% |
| 53 | 5.20 to 5.30 | 0.58 | 0.19 | 0.943 | S 71% |
| 54 | 5.28 to 5.54 | 0.93 | 0.15 | 0.941 | S 67% |
| 55 | 5.41 to 5.70 | 0.95 | 0.13 | 0.936 | S 68% |
| 56 | 5.71 to 5.77 | 0.42 | 0.08 | 0.933 | S 81% |
| 57 | 5.89 to 6.05 | 0.69 | 0.11 | 0.927 | S 86% |
| 58 | 6.07 to 6.15 | 0.42 | 0.05 | 0.924 | S 78% |
| 59 | 6.15 to 6.22 | 0.49 | 0.06 | 0.922 | S 81% |
| 60 | 6.25 to 6.35 | 0.45 | 0.06 | 0.919 | S 87% |
| 61 | 6.48 to 6.57 | 0.55 | 0.09 | 0.914 | S 85% |
| 62 | 6.63 to 6.68 | 0.40 | 0.14 | 0.911 | S 86% |
| 63 | 6.68 to 6.75 | 0.47 | 0.14 | 0.909 | S 86% |
| 64 | 6.89 to 6.97 | 0.44 | 0.10 | 0.904 | S 87% |
| 65 | 6.98 to 7.05 | 0.44 | 0.04 | 0.901 | S 94% |
| 66 | 7.12 to 7.28 | 0.33 | 0.02 | 0.897 | S 95% |
| 67 | 7.35 to 7.41 | 0.27 | 0.04 | 0.892 | S 81% |
| 68 | 7.40 to 7.46 | 0.24 | 0.03 | 0.890 | S 63% |
| 69 | 7.46 to 7.50 | 0.26 | 0.02 | 0.889 | Se 61% |
| 70 | 7.48 to 7.55 | 0.39 | 0.08 | 0.887 | S 81% |
| 71 | 7.63 to 7.67 | 0.39 | 0.05 | 0.884 | S 88% |
| 72 | 7.70 to 7.82 | 0.48 | 0.09 | 0.881 | S 85% |
| 73 | 7.80 to 7.92 | 0.46 | 0.10 | 0.878 | S 84% |
| 74 | 7.91 to 7.96 | 0.27 | 0.05 | 0.876 | S 54% |
| 75 | 7.94 to 7.99 | 0.29 | 0.10 | 0.875 | S 48% |
| 76 | 7.98 to 8.07 | 0.47 | 0.10 | 0.873 | S 86% |
| 77 | 8.04 to 8.18 | 0.41 | 0.06 | 0.871 | S 89% |
| 78 | 8.19 to 8.21 | 0.09 | 0.01 | 0.868 | Se 94% |
| 79 | 8.21 to 8.31 | 0.33 | 0.03 | 0.867 | S 80% |
| 80 | 8.31 to 8.33 | 0.17 | 0.02 | 0.864 | Se 89% |
| 81 | 8.34 to 8.40 | 0.31 | 0.04 | 0.863 | S 75% |
| 82 | 8.39 to 8.52 | 0.32 | 0.06 | 0.860 | S 78% |
| 83 | 8.45 to 8.59 | 0.31 | 0.05 | 0.858 | S 78% |
| 84 | 8.55 to 8.65 | 0.33 | 0.06 | 0.856 | S 79% |
| 85 | 8.64 to 8.70 | 0.39 | 0.05 | 0.854 | S 82% |
| 86 | 8.86 to 8.93 | 0.41 | 0.03 | 0.847 | S 82% |
| 87 | 8.90 to 8.96 | 0.42 | 0.02 | 0.846 | S 86% |
| 88 | 8.94 to 9.01 | 0.44 | 0.02 | 0.845 | S 83% |
| 89 | 9.07 to 9.22 | 0.40 | 0.04 | 0.840 | S 60% |
| 90 | 9.26 to 9.47 | 0.51 | 0.07 | 0.833 | S 82% |
| 91 | 10.02 to 10.06 | 0.10 | 0.01 | 0.810 | S 77% |
| 92 | 10.08 to 10.11 | 0.16 | 0.01 | 0.808 | S 79% |
| 93 | 10.26 to 10.44 | 0.82 | 0.01 | 0.800 | S 95% |
| 94 | 10.76 to 10.77 | 0.00 | 0.00 | 0.786 | S 77% |
| 95 | 11.04 to 11.04 | 0.19 | 0.00 | 0.776 | S 73% |
| 96 | 11.79 to 11.81 | 0.13 | 0.00 | 0.749 | S 75% |
| 97 | 11.93 to 11.94 | 0.06 | 0.00 | 0.744 | S 74% |
| 98 | 12.41 to 12.41 | 0.17 | 0.00 | 0.727 | S 100% |
| 99 | 12.96 to 12.99 | 0.00 | 0.01 | 0.707 | S 77% |
| 100 | 13.02 to 13.04 | −0.01 | 0.01 | 0.705 | S 78% |
| 101 | 13.40 to 13.43 | 0.17 | 0.00 | 0.691 | S 100% |
| 102 | 13.94 to 13.95 | 0.05 | 0.00 | 0.671 | S 100% |
| 103 | 14.60 to 14.61 | 0.21 | 0.00 | 0.647 | S 100% |
| 104 | 14.62 to 14.63 | 0.26 | 0.00 | 0.646 | S 100% |
| 105 | 14.75 to 14.76 | 0.04 | 0.00 | 0.641 | S 100% |
| 106 | 14.84 to 14.85 | −0.02 | 0.01 | 0.638 | S 100% |
| 107 | 14.85 to 14.87 | −0.01 | 0.01 | 0.637 | S 99% |
| 108 | 14.90 to 14.91 | 0.03 | 0.00 | 0.636 | S 100% |
| 109 | 14.95 to 14.95 | 0.08 | 0.00 | 0.634 | S 99% |
| 110 | 15.08 to 15.09 | 0.02 | 0.00 | 0.629 | S 100% |
| 111 | 15.62 to 15.63 | −0.03 | 0.00 | 0.609 | S 100% |

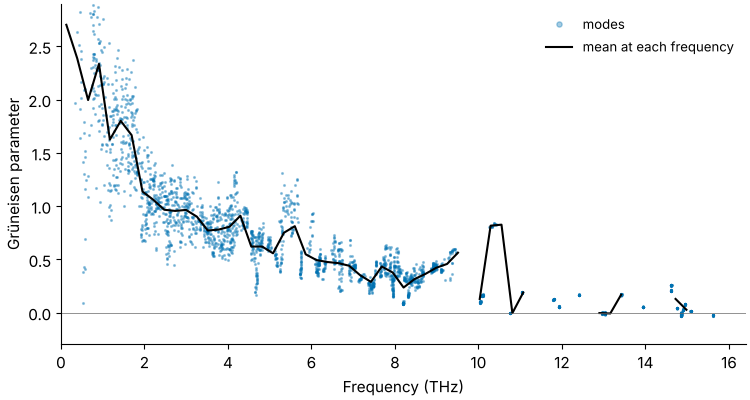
The volume Grüneisen parameters of 2,500 modes of S6 picked at random from the mesh, of which 12 lie outside the plot. A positive one softens as the crystal swells. Modes with a negative one hold 3.5% of the heat capacity at 300 K.

#### Expansion to first order

Warming at a fixed cell builds up a thermal pressure, positive in compression, whose slope with temperature is Σ c·γᵢ/V over the modes, where c is a mode's heat capacity. Letting the cell yield turns that into α = S·Σ c·γ/V. At 300 K, Cv = 2.6859 k per atom and V = 25.015 Å³ per atom, so Cv/V = 1.4824 MPa/K.

| Direction | γ, weighted by heat capacity | Thermal pressure's slope (MPa/K) | α (10⁻⁶/K) |
| --- | --- | --- | --- |
| xx | 0.647 | 0.960 | 4.16 |
| yy | 0.845 | 1.253 | 25.15 |
| zz | 0.803 | 1.191 | 38.32 |
| yz | −0.074 | −0.109 | −5.13 |
| xz | 0.112 | 0.166 | 14.05 |
| xy | −0.063 | −0.093 | −12.93 |

The first three add up to a volume coefficient of 67.6×10⁻⁶/K, and the shears are engineering strains. The tensor's principal values are 1.3, 25.6, 40.7×10⁻⁶/K. Zero-point motion alone swells the static cell by 0.56% in volume. The heat capacity at constant pressure adds T·V·α·C·α, which is 0.0463 k per atom at 300 K.

| T (K) | γ = αBV/Cv | α along a (10⁻⁶/K) | along b | along c | α volume | Volume over the static one (%) | Cp (J/(K mol of atoms)) |
| --- | --- | --- | --- | --- | --- | --- | --- |
| 30 | 1.698 | −2.58 | 5.94 | 16.68 | 26.69 | 0.593 | 4.069 |
| 40 | 1.527 | −2.40 | 7.77 | 21.24 | 34.01 | 0.623 | 5.770 |
| 50 | 1.400 | −1.90 | 9.31 | 24.57 | 39.67 | 0.660 | 7.348 |
| 75 | 1.183 | −0.39 | 12.19 | 29.61 | 49.37 | 0.772 | 10.834 |
| 100 | 1.051 | 0.87 | 14.10 | 32.23 | 55.35 | 0.904 | 13.691 |
| 125 | 0.967 | 1.80 | 15.38 | 33.71 | 59.24 | 1.047 | 15.957 |
| 150 | 0.910 | 2.47 | 16.27 | 34.60 | 61.85 | 1.199 | 17.727 |
| 200 | 0.842 | 3.34 | 17.36 | 35.54 | 64.97 | 1.517 | 20.183 |
| 250 | 0.805 | 3.84 | 17.96 | 35.99 | 66.65 | 1.846 | 21.715 |
| 300 | 0.783 | 4.16 | 18.32 | 36.23 | 67.63 | 2.182 | 22.717 |
| 350 | 0.769 | 4.36 | 18.54 | 36.38 | 68.26 | 2.522 | 23.406 |
| 400 | 0.759 | 4.50 | 18.70 | 36.47 | 68.68 | 2.865 | 23.905 |
| 450 | 0.753 | 4.60 | 18.81 | 36.53 | 68.97 | 3.209 | 24.282 |
| 500 | 0.748 | 4.67 | 18.89 | 36.58 | 69.18 | 3.554 | 24.578 |
| 600 | 0.741 | 4.77 | 18.99 | 36.63 | 69.47 | 4.248 | 25.022 |
| 700 | 0.737 | 4.83 | 19.06 | 36.67 | 69.64 | 4.943 | 25.349 |

Under 30 K the mesh is too coarse for the few modes that count. By 800 K the strain from warming has passed 1.7% in the mean or 3% in one direction, and a theory of first order gives no value.

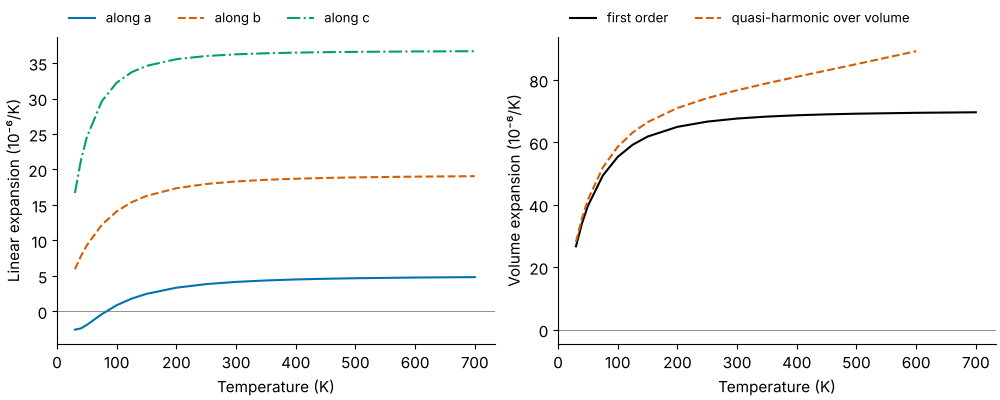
The coefficients of thermal expansion of S6, along the conventional cell's axes to first order (left) and of its volume (right). The first-order curves end before the strain from warming passes 1.7% in the mean or 3% in one direction. The quasi-harmonic curve ends where its least free energy leaves the volumes in the fit, or at 1,000 K.

#### The quasi-harmonic approximation over volume

At each of these volumes the cell's shape and the atoms were relaxed in the static potential, and the phonons were calculated again. Energies are in meV per atom, the static one being measured from the static minimum.

| Change (%) | Volume (Å³/atom) | Static energy | Static pressure (GPa) | Lowest mode (THz) | Mean (THz) | Phonons' free energy at 0 K | 300 K | 600 K | 900 K | In the fit |
| --- | --- | --- | --- | --- | --- | --- | --- | --- | --- | --- |
| −3.5 | 24.140 | 1.83 | 0.704 | 0.15 | 6.430 | 39.89 | −13.22 | −140.95 | −307.76 | yes |
| −2.0 | 24.515 | 0.57 | 0.376 | 0.14 | 6.388 | 39.63 | −14.15 | −142.77 | −310.47 | yes |
| −1.0 | 24.765 | 0.14 | 0.180 | 0.14 | 6.362 | 39.47 | −14.76 | −143.94 | −312.22 | yes |
| 0.0 | 25.015 | 0.00 | 0.000 | 0.14 | 6.338 | 39.32 | −15.35 | −145.10 | −313.94 | yes |
| 1.0 | 25.265 | 0.13 | −0.164 | 0.13 | 6.314 | 39.17 | −15.93 | −146.22 | −315.62 | yes |
| 2.0 | 25.516 | 0.50 | −0.312 | 0.12 | 6.292 | 39.03 | −16.50 | −147.34 | −317.29 | yes |
| 3.5 | 25.891 | 1.47 | −0.505 | 0.12 | 6.261 | 38.84 | −17.33 | −148.95 | −319.69 | yes |
| 5.0 | 26.266 | 2.84 | −0.663 | 0.11 | 6.233 | 38.67 | −18.14 | −150.54 | −322.07 | yes |
| 7.0 | 26.766 | 4.82 | −0.753 | 0.10 | 6.213 | 38.54 | −18.49 | −151.22 | −323.08 | no |
| 9.5 | 27.392 | 8.08 | −0.908 | 0.10 | 6.181 | 38.35 | −19.49 | −153.18 | −326.01 | no |

Modes that are imaginary or under 0.1 THz are left out of the sums, and take their entropy with them. So the fit uses the longest run of volumes round the static one in which a real lowest mode keeps a third of its frequency, the share that is left out changes by under 0.05%, the cell relaxed, and the results lie on smooth curves.

The static energy is fitted by a third-order Birch–Murnaghan curve, which gives the calculated pressures within 0.01 GPa, and the phonons' free energy by a parabola, which misses it at 300 K by at most 0.006 meV per atom. Their sum F is least at the equilibrium volume. There B = V·∂²F/∂V², α = (∂s/∂V)/B with s the entropy, and Cp = Cv + T·V·B·α².

| T (K) | Volume (Å³/atom) | B (GPa) | α volume (10⁻⁶/K) | The same to first order | Cp (J/(K mol of atoms)) |
| --- | --- | --- | --- | --- | --- |
| 0 | 25.1545 | 16.8 | 0.0 | 0.0 | 0.000 |
| 50 | 25.1816 | 16.5 | 41.6 | 39.7 | 7.389 |
| 75 | 25.2114 | 16.4 | 52.0 | 49.4 | 10.876 |
| 100 | 25.2465 | 16.2 | 58.6 | 55.4 | 13.732 |
| 125 | 25.2847 | 16.0 | 63.2 | 59.2 | 15.996 |
| 150 | 25.3262 | 15.8 | 66.5 | 61.9 | 17.763 |
| 200 | 25.4134 | 15.4 | 71.0 | 65.0 | 20.217 |
| 250 | 25.5059 | 15.0 | 74.2 | 66.6 | 21.749 |
| 300 | 25.6021 | 14.6 | 76.7 | 67.6 | 22.754 |
| 350 | 25.7020 | 14.2 | 78.9 | 68.3 | 23.451 |
| 400 | 25.8051 | 13.8 | 81.0 | 68.7 | 23.959 |
| 450 | 25.9109 | 13.4 | 83.0 | 69.0 | 24.349 |
| 500 | 26.0204 | 13.0 | 85.1 | 69.2 | 24.661 |
| 600 | 26.2480 | 12.2 | 89.2 | 69.5 | 25.146 |

By 700 K the least free energy has left the volumes in the fit, and no value is given.

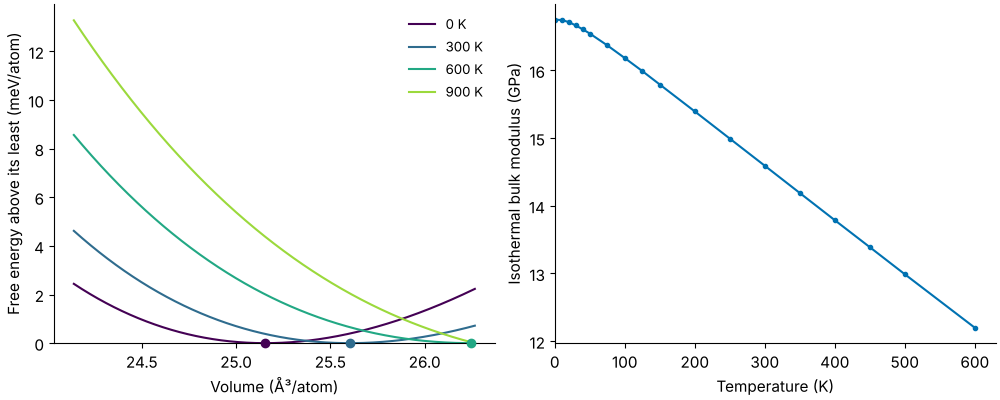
The fitted quasi-harmonic free energy of S6 against volume, each curve measured from its own lowest value, with a dot on each minimum that lies inside the range (left). The bulk modulus is the curvature at the minimum (right).

#### Error bars

The first-order calculation was repeated with a supercell of 740 atoms, a mesh of 6×6×4 and strains of ±1.0%. Its lowest mode is 0.20 THz. At 300 K the two runs give the following.

| Run | α along a (10⁻⁶/K) | along b | along c | α volume | γ = αBV/Cv | Static B (GPa) | Cp (J/(K mol of atoms)) | Entropy (J/(K mol of atoms)) |
| --- | --- | --- | --- | --- | --- | --- | --- | --- |
| Main | 4.16 | 18.32 | 36.23 | 67.63 | 0.78 | 17.15 | 22.72 | 32.78 |
| Repeated | 4.09 | 17.83 | 36.54 | 67.86 | 0.79 | 17.16 | 22.72 | 32.78 |

The fit over volume was repeated without an outer volume.

| Fit | B (GPa) | α volume (10⁻⁶/K) |
| --- | --- | --- |
| All volumes | 14.59 | 76.69 |
| Without the smallest | 14.52 | 77.12 |
| Without the largest | 14.82 | 75.16 |

| Value | Source | Arithmetic | Change |
| --- | --- | --- | --- |
| Volume expansion, first order (10⁻⁶/K) | supercell, mesh and strain | 67.86 − 67.63 | 0.23 |
| Volume expansion, first order (10⁻⁶/K) | the two theories | 76.69 − 67.63 | 9.06 |
| Volume expansion, quasi-harmonic over volume (10⁻⁶/K) | the two theories | 67.63 − 76.69 | −9.06 |
| Volume expansion, quasi-harmonic over volume (10⁻⁶/K) | the fit's range | 75.16 − 76.69 | −1.53 |
| Grüneisen parameter, αBV/Cv | supercell, mesh and strain | 0.79 − 0.78 | 0.01 |
| Grüneisen parameter, αBV/Cv | the two theories | 9.06 × 0.0116, which is BV/Cv in 10⁶ K | 0.11 |
| Cp (J/(K mol of atoms)) | supercell, mesh and strain | 22.72 − 22.72 | 0.00 |
| Cp (J/(K mol of atoms)) | the expansion's bar | 2 × 9.06/67.63 × 0.39, which is Cp − Cv | 0.10 |
| Vibrational entropy (J/(K mol of atoms)) | supercell, mesh and strain | 32.78 − 32.78 | 0.00 |
| Static bulk modulus (GPa) | supercell, mesh and strain | 17.16 − 17.15 | 0.01 |
| Bulk modulus, quasi-harmonic over volume (GPa) | the fit's range | 14.82 − 14.59 | 0.23 |

A value's bar is the root of the sum of the squares of its changes, and at least one in the last place that is printed.

### The polymorph's values

| At 300 K | Value | Error bar | The bar covers |
| --- | --- | --- | --- |
| Volume expansion, first order (10⁻⁶/K) | 67.6 | ±9.1 | supercell, mesh and strain; the two theories |
| Volume expansion, quasi-harmonic over volume (10⁻⁶/K) | 76.7 | ±9.2 | the two theories; the fit's range |
| Grüneisen parameter, αBV/Cv | 0.78 | ±0.11 | supercell, mesh and strain; the two theories |
| Cp (J/(K mol of atoms)) | 22.72 | ±0.10 | supercell, mesh and strain; the expansion's bar |
| Vibrational entropy (J/(K mol of atoms)) | 32.78 | ±0.01 | supercell, mesh and strain |
| Static bulk modulus (GPa) | 17.2 | ±0.1 | supercell, mesh and strain |
| Bulk modulus, quasi-harmonic over volume (GPa) | 14.6 | ±0.2 | the fit's range |
| Cp (J/(g K)) | 0.417 | ±0.002 | supercell, mesh and strain; the expansion's bar |
| Debye temperature of the hot limit, from the mean square frequency (K) | 469 | not calculated | nothing |

The linear expansion of S6 at 300 K, to first order and in 10⁻⁶/K, is:

| Run | Along a | Along b | Along c | Least principal value | Middle | Greatest |
| --- | --- | --- | --- | --- | --- | --- |
| Main | 4.2 | 18.3 | 36.2 | 1.3 | 25.6 | 40.7 |
| Repeated with other settings | 4.1 | 17.8 | 36.5 | 1.1 | 25.7 | 41.1 |

As a test, six supercells were drawn from the harmonic phonons' own distribution of displacements, with zero-point motion. This is the rms force that the harmonic constants miss in them, as a share of the whole, at the first of 100, 300 and 600 K where it passes 40%. The test's supercell is smaller than the phonons', and has harmonic constants of its own. A large share need not shift an element's mean frequency much.

| T (K) | All atoms of S6 | S | Ca | Se | Hf |
| --- | --- | --- | --- | --- | --- |
| 600 | 38% | 36% | 38% | 47% | 31% |

No bar covers anharmonicity beyond the quasi-harmonic level or the functional's error. For Se in S6 47% of the rms force isn't harmonic at 600 K, so that element's motion is rough from there. No separate long-range electric term is added to the phonons, so the splitting of longitudinal from transverse optical modes is missing at Γ and rough near it. Values above room temperature assume that the phase survives.

## Thermal conductivity of the lattice of polymorph S6

The phonons here are calculated in the learned interatomic potential that was used for the structure search.

Phonons carry heat in two ways. Each mode travels as a particle until it is scattered, which gives κ = Σ c·v·v·τ/V from its heat capacity c, group velocity v and lifetime τ. Where branches lie closer together than their widths, heat also passes between them like a wave. That second part, the coherence, comes from the terms of the Green–Kubo formula that join two different branches at one wave vector, each weighted by a Lorentzian of their difference in frequency with the sum of their widths. It is negligible in simple crystals, but its share grows with temperature, and it can dominate in large or soft cells. Both need the modes' widths, and so the cubic part of the energy.

### Polymorph S6

The structure (37 atoms in the primitive cell) is at rest in the potential, and its harmonic constants come from a supercell of 1702 atoms.

#### How anharmonic it is

Six supercells were drawn at each temperature from the harmonic phonons' own distribution of displacements, with zero-point motion and without modes under 0.3 THz. The measure is the rms of the force that the harmonic constants miss, over the rms of the whole force. The test's supercell is smaller than the phonons', and has harmonic constants of its own. Perturbation theory is taken here to be rough where that passes 0.4.

| T (K) | All atoms | S | Ca | Se | Hf |
| --- | --- | --- | --- | --- | --- |
| 100 | 0.190 | 0.190 | 0.191 | 0.208 | 0.157 |
| 300 | 0.309 | 0.297 | 0.286 | 0.392 | 0.228 |
| 600 | 0.382 | 0.361 | 0.385 | 0.475 | 0.306 |

#### Third-order force constants

Each atom of the primitive cell was moved by ±0.03 Å along each axis, together with each atom within 6.18 Å of it, in a supercell of 111 atoms. That took 53,532 supercells. From the force F on a third atom, Φ = −[F(+,+) − F(+,−) − F(−,+) + F(−,−)]/(4h²), where h is the step. The constants were kept for the 29,899 ordered sets of three atoms, the first in the primitive cell, that all lie within that range of one another. They should not depend on the order of the three, and averaging over the orders changed them by 0.43%. They should also sum to zero over any one atom, since moving the whole crystal costs nothing. The cut-off breaks that rule slightly, and restoring it changed them by 0.92%.

#### Widths

A mode decays into two others, or merges with one, at a rate given by the golden rule, and its width is that rate over 2π. The sum runs over a mesh of 144 wave vectors, of which 76 are distinct, with tetrahedra for the conservation of energy. Natural isotopes add a width that doesn't depend on temperature. Widths here are full widths in THz, and a lifetime is τ = 1/(2π × width). These are the optical modes at Γ. The rule fails for a mode that is wider than its frequency, and overstates the isotopes' width in a flat branch. No separate long-range electric term is added to the phonons, so the splitting of longitudinal from transverse optical modes is missing at Γ and rough near it.

| Mode | THz | Width at 100 K | 300 K | 600 K | From isotopes | Lifetime at 300 K (ps) |
| --- | --- | --- | --- | --- | --- | --- |
| 4 | 0.72 | 0.0191 | 0.0598 | 0.1202 | 0.0001 | 2.66 |
| 5 | 0.81 | 0.0174 | 0.0544 | 0.1093 | 0.0002 | 2.92 |
| 6 | 0.92 | 0.0215 | 0.0677 | 0.1360 | 0.0005 | 2.33 |
| 7 | 0.94 | 0.0153 | 0.0484 | 0.0973 | 0.0004 | 3.26 |
| 8 | 1.16 | 0.0316 | 0.0991 | 0.1993 | 0.0003 | 1.60 |
| 9 | 1.20 | 0.0279 | 0.0879 | 0.1767 | 0.0002 | 1.81 |
| 10 | 1.37 | 0.0297 | 0.0931 | 0.1870 | 0.0002 | 1.71 |
| 11 | 1.47 | 0.0229 | 0.0726 | 0.1461 | 0.0006 | 2.17 |
| 12 | 1.57 | 0.0256 | 0.0800 | 0.1608 | 0.0008 | 1.97 |
| 13 | 1.58 | 0.0400 | 0.1243 | 0.2495 | 0.0004 | 1.28 |
| 14 | 1.66 | 0.0288 | 0.0932 | 0.1885 | 0.0002 | 1.70 |
| 15 | 1.78 | 0.0406 | 0.1287 | 0.2592 | 0.0006 | 1.23 |
| 16 | 1.85 | 0.0375 | 0.1182 | 0.2378 | 0.0010 | 1.33 |
| 17 | 1.97 | 0.0257 | 0.0820 | 0.1653 | 0.0006 | 1.93 |
| 18 | 2.04 | 0.0423 | 0.1336 | 0.2689 | 0.0020 | 1.17 |
| 19 | 2.09 | 0.0327 | 0.1046 | 0.2111 | 0.0016 | 1.50 |
| 20 | 2.18 | 0.0295 | 0.0944 | 0.1903 | 0.0001 | 1.68 |
| 21 | 2.20 | 0.0327 | 0.1039 | 0.2095 | 0.0004 | 1.53 |
| 22 | 2.33 | 0.0312 | 0.0984 | 0.1981 | 0.0007 | 1.61 |
| 23 | 2.48 | 0.0289 | 0.0934 | 0.1886 | 0.0011 | 1.68 |
| 24 | 2.49 | 0.0329 | 0.1040 | 0.2092 | 0.0008 | 1.52 |
| 25 | 2.55 | 0.0294 | 0.0927 | 0.1867 | 0.0026 | 1.67 |
| 26 | 2.59 | 0.0371 | 0.1176 | 0.2367 | 0.0007 | 1.35 |
| 27 | 2.65 | 0.0230 | 0.0746 | 0.1507 | 0.0002 | 2.13 |
| 28 | 2.72 | 0.0426 | 0.1359 | 0.2740 | 0.0006 | 1.17 |
| 29 | 2.86 | 0.0408 | 0.1365 | 0.2767 | 0.0006 | 1.16 |
| 30 | 3.00 | 0.0379 | 0.1169 | 0.2349 | 0.0023 | 1.33 |
| 31 | 3.08 | 0.0387 | 0.1239 | 0.2499 | 0.0005 | 1.28 |
| 32 | 3.20 | 0.0349 | 0.1111 | 0.2241 | 0.0003 | 1.43 |
| 33 | 3.27 | 0.0406 | 0.1335 | 0.2700 | 0.0012 | 1.18 |
| 34 | 3.34 | 0.0452 | 0.1420 | 0.2858 | 0.0031 | 1.10 |
| 35 | 3.43 | 0.0485 | 0.1574 | 0.3183 | 0.0037 | 0.988 |
| 36 | 3.47 | 0.0315 | 0.1014 | 0.2048 | 0.0004 | 1.56 |
| 37 | 3.58 | 0.0398 | 0.1240 | 0.2493 | 0.0014 | 1.27 |
| 38 | 3.63 | 0.0314 | 0.0988 | 0.1990 | 0.0016 | 1.58 |
| 39 | 3.74 | 0.0477 | 0.1498 | 0.3015 | 0.0020 | 1.05 |
| 40 | 3.76 | 0.0439 | 0.1405 | 0.2835 | 0.0023 | 1.11 |
| 41 | 3.87 | 0.0529 | 0.1658 | 0.3340 | 0.0031 | 0.942 |
| 42 | 4.06 | 0.0391 | 0.1222 | 0.2462 | 0.0016 | 1.29 |
| 43 | 4.09 | 0.0335 | 0.1121 | 0.2276 | 0.0045 | 1.37 |
| 44 | 4.15 | 0.0494 | 0.1594 | 0.3220 | 0.0028 | 0.981 |
| 45 | 4.37 | 0.0438 | 0.1392 | 0.2809 | 0.0023 | 1.12 |
| 46 | 4.45 | 0.0617 | 0.1827 | 0.3655 | 0.0098 | 0.827 |
| 47 | 4.56 | 0.0280 | 0.0923 | 0.1874 | 0.0535 | 1.09 |
| 48 | 4.65 | 0.0372 | 0.1192 | 0.2411 | 0.0045 | 1.29 |
| 49 | 4.71 | 0.0385 | 0.1282 | 0.2602 | 0.0099 | 1.15 |
| 50 | 4.79 | 0.0543 | 0.1698 | 0.3419 | 0.0082 | 0.894 |
| 51 | 4.95 | 0.0533 | 0.1716 | 0.3468 | 0.0049 | 0.902 |
| 52 | 5.15 | 0.0498 | 0.1536 | 0.3089 | 0.0148 | 0.945 |
| 53 | 5.27 | 0.0641 | 0.1972 | 0.3962 | 0.0083 | 0.775 |
| 54 | 5.30 | 0.0613 | 0.1852 | 0.3714 | 0.0047 | 0.838 |
| 55 | 5.67 | 0.0709 | 0.2230 | 0.4502 | 0.0035 | 0.702 |
| 56 | 5.77 | 0.0476 | 0.1471 | 0.2960 | 0.0000 | 1.08 |
| 57 | 5.96 | 0.0454 | 0.1482 | 0.3015 | 0.0040 | 1.05 |
| 58 | 6.15 | 0.0479 | 0.1397 | 0.2795 | 0.0032 | 1.11 |
| 59 | 6.19 | 0.0592 | 0.1825 | 0.3681 | 0.0148 | 0.807 |
| 60 | 6.34 | 0.0728 | 0.2215 | 0.4455 | 0.0196 | 0.660 |
| 61 | 6.54 | 0.0920 | 0.2682 | 0.5370 | 0.0229 | 0.547 |
| 62 | 6.63 | 0.0689 | 0.2049 | 0.4115 | 0.0000 | 0.777 |
| 63 | 6.69 | 0.0561 | 0.1690 | 0.3405 | 0.0000 | 0.942 |
| 64 | 6.93 | 0.0512 | 0.1554 | 0.3127 | 0.0324 | 0.847 |
| 65 | 6.97 | 0.0696 | 0.2039 | 0.4086 | 0.0000 | 0.781 |
| 66 | 7.28 | 0.0390 | 0.1191 | 0.2404 | 0.0002 | 1.33 |
| 67 | 7.41 | 0.0533 | 0.1558 | 0.3127 | 0.0073 | 0.975 |
| 68 | 7.43 | 0.0676 | 0.2198 | 0.4523 | 0.0214 | 0.660 |
| 69 | 7.47 | 0.0336 | 0.0941 | 0.1876 | 0.2396 | 0.477 |
| 70 | 7.48 | 0.0346 | 0.1059 | 0.2151 | 0.0298 | 1.17 |
| 71 | 7.64 | 0.0438 | 0.1263 | 0.2526 | 0.0126 | 1.15 |
| 72 | 7.77 | 0.0534 | 0.1536 | 0.3071 | 0.0164 | 0.936 |
| 73 | 7.80 | 0.0496 | 0.1429 | 0.2861 | 0.0040 | 1.08 |
| 74 | 7.91 | 0.0350 | 0.0997 | 0.1994 | 0.0068 | 1.49 |
| 75 | 7.95 | 0.0149 | 0.0415 | 0.0829 | 0.1803 | 0.717 |
| 76 | 8.05 | 0.0507 | 0.1669 | 0.3446 | 0.0217 | 0.844 |
| 77 | 8.15 | 0.0350 | 0.0996 | 0.1991 | 0.0022 | 1.56 |
| 78 | 8.21 | 0.0130 | 0.0360 | 0.0717 | the rule fails | none |
| 79 | 8.30 | 0.0317 | 0.0950 | 0.1919 | 0.0056 | 1.58 |
| 80 | 8.32 | 0.0209 | 0.0576 | 0.1146 | the rule fails | none |
| 81 | 8.34 | 0.0588 | 0.1553 | 0.3071 | 0.0025 | 1.01 |
| 82 | 8.39 | 0.0373 | 0.0978 | 0.1930 | 0.0084 | 1.50 |
| 83 | 8.44 | 0.0406 | 0.1142 | 0.2277 | 0.0060 | 1.32 |
| 84 | 8.57 | 0.0577 | 0.1506 | 0.2970 | 0.0064 | 1.01 |
| 85 | 8.65 | 0.0333 | 0.0908 | 0.1807 | 0.0196 | 1.44 |
| 86 | 8.86 | 0.0693 | 0.2326 | 0.4822 | 0.0372 | 0.590 |
| 87 | 8.90 | 0.0455 | 0.1213 | 0.2403 | 0.0214 | 1.12 |
| 88 | 8.97 | 0.0420 | 0.1198 | 0.2401 | 0.0782 | 0.804 |
| 89 | 9.07 | 0.0926 | 0.2338 | 0.4588 | 0.0000 | 0.681 |
| 90 | 9.25 | 0.0508 | 0.1293 | 0.2540 | 0.0000 | 1.23 |
| 91 | 10.03 | 0.0348 | 0.0889 | 0.1748 | 0.1671 | 0.622 |
| 92 | 10.11 | 0.0209 | 0.0549 | 0.1087 | 0.1237 | 0.891 |
| 93 | 10.26 | 0.0780 | 0.1827 | 0.3547 | 0.0108 | 0.822 |
| 94 | 10.76 | 0.0310 | 0.1058 | 0.2187 | the rule fails | none |
| 95 | 11.04 | 0.0323 | 0.0868 | 0.1716 | the rule fails | none |
| 96 | 11.79 | 0.0451 | 0.0997 | 0.1916 | the rule fails | none |
| 97 | 11.93 | 0.0198 | 0.0495 | 0.0968 | the rule fails | none |
| 98 | 12.41 | 0.0428 | 0.1072 | 0.2108 | the rule fails | none |
| 99 | 12.96 | 0.0163 | 0.0352 | 0.0673 | the rule fails | none |
| 100 | 13.02 | 0.0170 | 0.0352 | 0.0670 | the rule fails | none |
| 101 | 13.42 | 0.0462 | 0.0991 | 0.1899 | the rule fails | none |
| 102 | 13.94 | 0.0499 | 0.1104 | 0.2117 | the rule fails | none |
| 103 | 14.60 | 0.0531 | 0.0976 | 0.1815 | the rule fails | none |
| 104 | 14.62 | 0.0805 | 0.1479 | 0.2749 | the rule fails | none |
| 105 | 14.75 | 0.0581 | 0.1050 | 0.1946 | the rule fails | none |
| 106 | 14.84 | 0.0750 | 0.1369 | 0.2539 | 0.2857 | 0.377 |
| 107 | 14.85 | 0.0348 | 0.0645 | 0.1200 | the rule fails | none |
| 108 | 14.90 | 0.0204 | 0.0381 | 0.0710 | the rule fails | none |
| 109 | 14.95 | 0.0417 | 0.0812 | 0.1521 | the rule fails | none |
| 110 | 15.09 | 0.0214 | 0.0458 | 0.0872 | the rule fails | none |
| 111 | 15.63 | 0.0574 | 0.0999 | 0.1833 | the rule fails | none |

Over the whole mesh at 300 K, with the branches numbered by frequency and the means weighted by heat capacity:

| Branch | Mean THz | Heat capacity (kJ/(m³ K)) | Mean speed (km/s) | Mean width (THz) | Particle conductivity (mW/(m K)) |
| --- | --- | --- | --- | --- | --- |
| 1 | 0.50 | 14.8 | 0.580 | 0.0419 | 17.8 |
| 2 | 0.64 | 14.8 | 0.724 | 0.0348 | 34.7 |
| 3 | 0.75 | 14.8 | 0.520 | 0.0410 | 19.2 |
| 4 | 0.83 | 14.9 | 0.372 | 0.0452 | 4.8 |
| 5 | 0.92 | 14.9 | 0.376 | 0.0533 | 3.2 |
| 6 | 1.00 | 14.9 | 0.393 | 0.0574 | 3.0 |
| 7 | 1.10 | 14.9 | 0.456 | 0.0645 | 3.3 |
| 8 | 1.22 | 14.9 | 0.364 | 0.0785 | 1.9 |
| 9 | 1.29 | 14.9 | 0.321 | 0.0797 | 1.3 |
| 10 | 1.38 | 14.9 | 0.354 | 0.0848 | 1.4 |
| 11 | 1.47 | 14.8 | 0.364 | 0.0843 | 1.6 |
| 12 | 1.57 | 14.8 | 0.291 | 0.0888 | 1.0 |
| 13 | 1.64 | 14.8 | 0.356 | 0.0923 | 1.7 |
| 14 | 1.71 | 14.8 | 0.259 | 0.1046 | 0.7 |
| 15 | 1.78 | 14.8 | 0.274 | 0.1030 | 0.7 |
| 16 | 1.85 | 14.8 | 0.251 | 0.1113 | 0.6 |
| 17 | 1.94 | 14.8 | 0.240 | 0.0933 | 0.6 |
| 18 | 2.02 | 14.8 | 0.222 | 0.1050 | 0.5 |
| 19 | 2.08 | 14.8 | 0.206 | 0.1081 | 0.4 |
| 20 | 2.13 | 14.8 | 0.201 | 0.1021 | 0.4 |
| 21 | 2.22 | 14.8 | 0.206 | 0.1047 | 0.4 |
| 22 | 2.30 | 14.7 | 0.245 | 0.0983 | 0.6 |
| 23 | 2.38 | 14.7 | 0.230 | 0.1079 | 0.5 |
| 24 | 2.47 | 14.7 | 0.240 | 0.1021 | 0.6 |
| 25 | 2.53 | 14.7 | 0.195 | 0.0972 | 0.4 |
| 26 | 2.59 | 14.7 | 0.261 | 0.1054 | 0.6 |
| 27 | 2.70 | 14.7 | 0.257 | 0.1122 | 0.6 |
| 28 | 2.79 | 14.7 | 0.192 | 0.1242 | 0.3 |
| 29 | 2.89 | 14.7 | 0.233 | 0.1149 | 0.5 |
| 30 | 2.97 | 14.6 | 0.207 | 0.1187 | 0.4 |
| 31 | 3.03 | 14.6 | 0.189 | 0.1287 | 0.3 |
| 32 | 3.13 | 14.6 | 0.320 | 0.1286 | 0.8 |
| 33 | 3.24 | 14.6 | 0.332 | 0.1380 | 0.7 |
| 34 | 3.35 | 14.6 | 0.208 | 0.1393 | 0.3 |
| 35 | 3.43 | 14.5 | 0.239 | 0.1297 | 0.4 |
| 36 | 3.50 | 14.5 | 0.213 | 0.1261 | 0.4 |
| 37 | 3.60 | 14.5 | 0.209 | 0.1228 | 0.4 |
| 38 | 3.68 | 14.5 | 0.201 | 0.1227 | 0.3 |
| 39 | 3.75 | 14.5 | 0.251 | 0.1438 | 0.6 |
| 40 | 3.85 | 14.5 | 0.265 | 0.1436 | 0.5 |
| 41 | 3.94 | 14.4 | 0.249 | 0.1399 | 0.4 |
| 42 | 4.02 | 14.4 | 0.282 | 0.1415 | 0.5 |
| 43 | 4.09 | 14.4 | 0.215 | 0.1383 | 0.3 |
| 44 | 4.17 | 14.4 | 0.243 | 0.1465 | 0.4 |
| 45 | 4.32 | 14.3 | 0.274 | 0.1524 | 0.5 |
| 46 | 4.44 | 14.3 | 0.123 | 0.1606 | 0.1 |
| 47 | 4.57 | 14.3 | 0.155 | 0.1249 | 0.2 |
| 48 | 4.66 | 14.2 | 0.136 | 0.1289 | 0.1 |
| 49 | 4.72 | 14.2 | 0.145 | 0.1281 | 0.2 |
| 50 | 4.80 | 14.2 | 0.154 | 0.1557 | 0.1 |
| 51 | 4.98 | 14.2 | 0.173 | 0.1790 | 0.2 |
| 52 | 5.15 | 14.1 | 0.094 | 0.1766 | 0.0 |
| 53 | 5.26 | 14.1 | 0.133 | 0.1550 | 0.1 |
| 54 | 5.37 | 14.0 | 0.376 | 0.2194 | 0.6 |
| 55 | 5.57 | 14.0 | 0.418 | 0.2327 | 0.8 |
| 56 | 5.74 | 13.9 | 0.088 | 0.1601 | 0.0 |
| 57 | 5.96 | 13.8 | 0.204 | 0.2162 | 0.2 |
| 58 | 6.12 | 13.8 | 0.136 | 0.1815 | 0.1 |
| 59 | 6.19 | 13.8 | 0.122 | 0.1781 | 0.1 |
| 60 | 6.31 | 13.7 | 0.127 | 0.2322 | 0.1 |
| 61 | 6.54 | 13.6 | 0.123 | 0.2601 | 0.1 |
| 62 | 6.66 | 13.6 | 0.088 | 0.2215 | 0.0 |
| 63 | 6.72 | 13.6 | 0.123 | 0.2054 | 0.1 |
| 64 | 6.92 | 13.5 | 0.102 | 0.2271 | 0.0 |
| 65 | 7.02 | 13.4 | 0.095 | 0.2369 | 0.0 |
| 66 | 7.20 | 13.4 | 0.209 | 0.1556 | 0.2 |
| 67 | 7.38 | 13.3 | 0.092 | 0.1870 | 0.0 |
| 68 | 7.43 | 13.3 | 0.097 | 0.1932 | 0.0 |
| 69 | 7.47 | 13.3 | 0.059 | 0.2950 | 0.0 |
| 70 | 7.53 | 13.2 | 0.103 | 0.1920 | 0.1 |
| 71 | 7.66 | 13.2 | 0.070 | 0.1800 | 0.0 |
| 72 | 7.76 | 13.1 | 0.176 | 0.1558 | 0.2 |
| 73 | 7.87 | 13.1 | 0.147 | 0.1667 | 0.1 |
| 74 | 7.93 | 13.1 | 0.076 | 0.1624 | 0.0 |
| 75 | 7.96 | 13.1 | 0.081 | 0.1918 | 0.0 |
| 76 | 8.03 | 13.0 | 0.161 | 0.1574 | 0.1 |
| 77 | 8.10 | 13.0 | 0.181 | 0.1426 | 0.2 |
| 78 | 8.20 | 13.0 | 0.021 | the rule fails | 0.0 |
| 79 | 8.25 | 12.9 | 0.126 | 0.1207 | 0.1 |
| 80 | 8.32 | 12.9 | 0.021 | the rule fails | 0.0 |
| 81 | 8.37 | 12.9 | 0.126 | 0.1278 | 0.1 |
| 82 | 8.46 | 12.8 | 0.183 | 0.1647 | 0.2 |
| 83 | 8.53 | 12.8 | 0.182 | 0.1409 | 0.3 |
| 84 | 8.61 | 12.8 | 0.178 | 0.1478 | 0.2 |
| 85 | 8.66 | 12.7 | 0.084 | 0.2177 | 0.0 |
| 86 | 8.89 | 12.6 | 0.104 | 0.1889 | 0.1 |
| 87 | 8.94 | 12.6 | 0.086 | 0.1748 | 0.0 |
| 88 | 8.97 | 12.6 | 0.091 | 0.1908 | 0.0 |
| 89 | 9.12 | 12.5 | 0.196 | 0.3151 | 0.2 |
| 90 | 9.35 | 12.4 | 0.365 | 0.1856 | 0.6 |
| 91 | 10.04 | 12.1 | 0.057 | 0.2726 | 0.0 |
| 92 | 10.10 | 12.1 | 0.034 | 0.5402 | 0.0 |
| 93 | 10.34 | 11.9 | 0.268 | 0.2675 | 0.2 |
| 94 | 10.76 | 11.7 | 0.012 | the rule fails | 0.0 |
| 95 | 11.04 | 11.6 | 0.007 | the rule fails | 0.0 |
| 96 | 11.80 | 11.2 | 0.016 | the rule fails | 0.0 |
| 97 | 11.94 | 11.1 | 0.007 | the rule fails | 0.0 |
| 98 | 12.41 | 10.9 | 0.010 | the rule fails | 0.0 |
| 99 | 12.97 | 10.5 | 0.037 | the rule fails | 0.0 |
| 100 | 13.03 | 10.5 | 0.025 | the rule fails | 0.0 |
| 101 | 13.42 | 10.3 | 0.044 | the rule fails | 0.0 |
| 102 | 13.94 | 10.0 | 0.012 | the rule fails | 0.0 |
| 103 | 14.61 | 9.6 | 0.013 | the rule fails | 0.0 |
| 104 | 14.62 | 9.6 | 0.013 | the rule fails | 0.0 |
| 105 | 14.75 | 9.6 | 0.012 | the rule fails | 0.0 |
| 106 | 14.85 | 9.5 | 0.022 | 0.7320 | 0.0 |
| 107 | 14.86 | 9.5 | 0.024 | the rule fails | 0.0 |
| 108 | 14.90 | 9.5 | 0.014 | the rule fails | 0.0 |
| 109 | 14.95 | 9.5 | 0.009 | the rule fails | 0.0 |
| 110 | 15.08 | 9.4 | 0.020 | the rule fails | 0.0 |
| 111 | 15.63 | 9.1 | 0.014 | the rule fails | 0.0 |

The heat capacity comes to 1.48 MJ/(m³ K), and the last column to 0.117 W/(m K). The mean mode moves at 0.19 km/s and has a width of 0.49 THz, against a mean spacing between branches of 15.63/111 = 0.14 THz. Weighted by the particle conductivity, the median speed is 1.09 km/s, the median lifetime 5.7 ps and the median mean free path 6.4 nm.

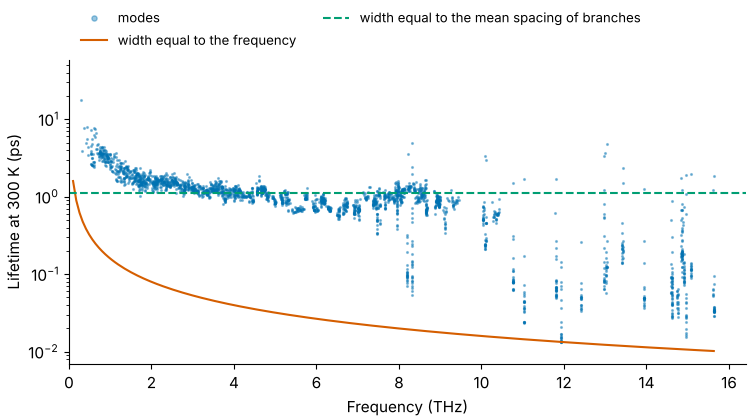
The lifetimes at 300 K of 2,500 modes of S6, picked at random from the mesh's distinct wave vectors. Modes below the dashed line overlap their neighbours, as do some above it where branches crowd. Below the solid line a mode would hardly oscillate, and 2 of those drawn lie there. The short lifetimes in flat branches from 8.2 THz up are probably artefacts of the rule for isotopes, which fails there.

#### The conductivity

Conductivities are in W/(m K). x, y and z are the Cartesian axes in which the conventional cell's unit vectors are a = (1.000, 0.000, 0.000), b = (0.351, 0.936, 0.000), c = (0.090, 0.301, 0.949).

| T (K) | xx | yy | zz | yz | xz | xy | Mean as particles | Mean between branches | Mean in total | Width ÷ frequency, capped at 100%, mean by heat capacity |
| --- | --- | --- | --- | --- | --- | --- | --- | --- | --- | --- |
| 50 | 0.885 | 0.941 | 0.542 | −0.051 | 0.033 | 0.096 | 0.723 | 0.067 | 0.789 | 0.7% |
| 100 | 0.526 | 0.553 | 0.344 | −0.015 | 0.010 | 0.045 | 0.349 | 0.126 | 0.474 | 1.2% |
| 150 | 0.435 | 0.453 | 0.299 | −0.005 | 0.004 | 0.032 | 0.232 | 0.163 | 0.395 | 1.7% |
| 200 | 0.395 | 0.409 | 0.283 | −0.001 | 0.000 | 0.027 | 0.174 | 0.188 | 0.362 | 2.2% |
| 300 | 0.361 | 0.370 | 0.274 | 0.004 | −0.005 | 0.022 | 0.117 | 0.218 | 0.335 | 3.1% |
| 400 | 0.346 | 0.353 | 0.275 | 0.006 | −0.008 | 0.020 | 0.088 | 0.237 | 0.325 | 4.1% |
| 500 | 0.340 | 0.345 | 0.279 | 0.008 | −0.010 | 0.019 | 0.070 | 0.251 | 0.321 | 5.0% |
| 600 | 0.337 | 0.341 | 0.284 | 0.009 | −0.012 | 0.019 | 0.059 | 0.262 | 0.320 | 6.0% |
| 750 | 0.336 | 0.338 | 0.292 | 0.010 | −0.015 | 0.018 | 0.047 | 0.275 | 0.322 | 7.4% |
| 900 | 0.337 | 0.339 | 0.301 | 0.012 | −0.016 | 0.018 | 0.039 | 0.286 | 0.325 | 8.9% |

At 300 K the principal values are 0.273, 0.343 and 0.388, and the terms between branches give 65% of the mean. From 300 to 600 K the mean goes as T to the power −0.06, where particles with a classical heat capacity would give −1. The value at 50 K hangs on few modes, and is the least sure.

With the heat capacity C, the mean conductivity gives the diffusivity κ/C, which sets how fast a change of temperature spreads, and the effusivity √(κC), which sets how much heat a surface takes up.

| T (K) | κ (W/(m K)) | C (MJ/(m³ K)) | Diffusivity (mm²/s) | Effusivity (W √s/(m² K)) |
| --- | --- | --- | --- | --- |
| 100 | 0.474 | 0.903 | 0.525 | 650 |
| 300 | 0.335 | 1.48 | 0.226 | 700 |
| 600 | 0.320 | 1.61 | 0.199 | 720 |

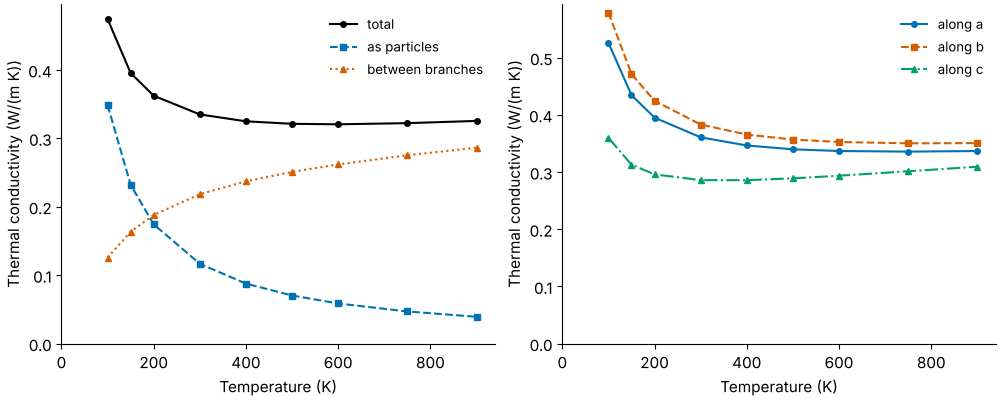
The lattice's thermal conductivity of S6, from the first run (on a mesh, with Lorentzian lines), as the mean over directions with its two parts (left), and in total along the conventional cell's axes (right).

#### Which phonons carry it

| Frequency (THz) | Particle conductivity at 300 K (mW/(m K)) |
| --- | --- |
| 0.00 to 0.78 | 73.4 |
| 0.78 to 1.56 | 19.3 |
| 1.56 to 2.35 | 7.0 |
| 2.35 to 3.13 | 4.4 |
| 3.13 to 3.91 | 4.0 |
| 3.91 to 4.69 | 2.5 |
| 4.69 to 5.47 | 1.1 |
| 5.47 to 6.25 | 1.3 |
| 6.25 to 7.04 | 0.3 |
| 7.04 to 7.82 | 0.6 |
| 7.82 to 8.60 | 1.3 |
| 8.60 to 9.38 | 0.9 |
| 9.38 to 10.16 | 0.2 |
| 10.16 to 10.94 | 0.2 |
| 10.94 to 11.73 | 0.0 |
| 11.73 to 12.51 | 0.0 |
| 12.51 to 13.29 | 0.0 |
| 13.29 to 14.07 | 0.0 |
| 14.07 to 14.85 | 0.0 |
| 14.85 to 15.63 | 0.0 |

| Mean free path up to (nm) | Share of the particle conductivity |
| --- | --- |
| 0.12 | 0.6% |
| 0.24 | 3.2% |
| 0.48 | 12.2% |
| 0.96 | 23.3% |
| 1.9 | 33.2% |
| 3.9 | 42.8% |
| 7.7 | 53.5% |
| 15 | 66.1% |
| 31 | 91.5% |

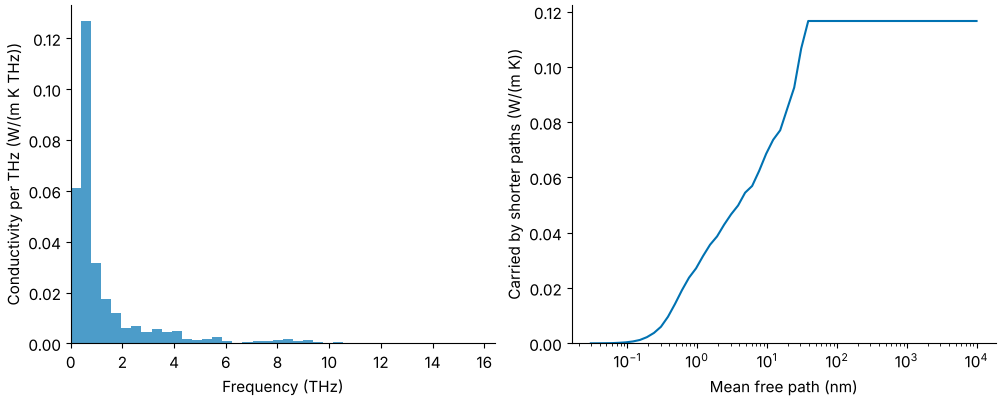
Which phonons of S6 carry the particle part of the conductivity at 300 K, by frequency (left) and accumulated over mean free path (right). Half of it comes from under 0.6 THz, and half from paths shorter than 6.4 nm.

Walls a distance L apart add a rate of about v/L to each mode. This is the mean conductivity with them, taking the terms between branches as unchanged, beside that of an isotopically pure crystal.

| T (K) | Large crystal | L = 10 nm | L = 30 nm | L = 100 nm | L = 1,000 nm | No isotopes |
| --- | --- | --- | --- | --- | --- | --- |
| 100 | 0.474 | 0.266 | 0.328 | 0.395 | 0.462 | 0.479 |
| 300 | 0.335 | 0.290 | 0.309 | 0.324 | 0.334 | 0.336 |
| 600 | 0.320 | 0.304 | 0.313 | 0.318 | 0.320 | 0.321 |

#### Convergence

At 300 K, as means over directions in W/(m K):

| Run | Wave vectors | Range of the constants (Å) | As particles | Between branches | Total |
| --- | --- | --- | --- | --- | --- |
| Main | 144 | 6.18 | 0.117 | 0.218 | 0.335 |
| Coarser mesh | 48 | 6.18 | 0.085 | 0.215 | 0.301 |
| Coarser mesh and shorter range | 48 | 5.06 | 0.112 | 0.206 | 0.319 |

The runs' differences give an error bar on the mean at 300 K. Where the finer mesh gives more, what a mesh misses is taken to go as its spacing.

| Source | Arithmetic | Change (W/(m K)) |
| --- | --- | --- |
| Mesh, carried on to an endless one | (0.335 − 0.301)/(∛(144/48) − 1) | 0.077 |
| Range of the constants | 0.319 − 0.301 | 0.018 |

The root of the sum of their squares is 0.079 W/(m K).

A finite mesh misses the longest sound waves, and relaxation times treat collisions that keep the crystal momentum as if they resisted the flow. Both tend to make the value too low, and leaving out four-phonon scattering and defects makes it too high.

### The polymorph's values

At 300 K the mean is 0.33 ± 0.08 W/(m K). That bar is the mean's alone, and covers the mesh and the range of the third-order constants, but those constants weren't tested against DFT for S6. It doesn't cover the harmonic supercell's size, four-phonon scattering, the shift of frequencies with temperature or defects, which may matter more.

At 300 K S6 conducts 0.361, 0.383 and 0.286 W/(m K) along its conventional axes a, b and c. Half of its particle part comes from mean free paths under 6.4 nm, and grains of 30 nm would bring the mean down to 0.309 W/(m K).

The formula for the coherence counts beating within one layer, chain or molecular unit as flow, even where no force joins that unit to the next. So it can overstate the conductivity across weak bonds, and with it the mean, which the bar doesn't cover. In S6 a coarser mesh changes the value at 300 K by −10%, so it isn't converged to better than that. For Se in S6 47% of the rms force isn't harmonic at 600 K, so that element's motion is rough from there. No separate long-range electric term is added to the phonons, so the splitting of longitudinal from transverse optical modes is missing at Γ and rough near it. The values are for a perfect crystal, and assume that the phase survives at each temperature.

The terms between branches here have Lorentzian lines, which overstate the pairs of modes that lie far apart in frequency. A rough test took the modes as damped oscillators instead, with 16 wave vectors, a small supercell and the widths found before. At 300 K it lowers the mean conductivity of S6 by 6%, or 8% in the worst direction. So the values with Lorentzians are probably too high by about that much, which their bars don't cover.

## Inelastic neutron scattering of polymorph S6

The phonons here are calculated in the learned interatomic potential that was used for the structure search.

A neutron that creates a phonon loses that phonon's energy, so the scattering at each momentum transfer Q maps the spectrum. For one mode of angular frequency ω and eigenvector e, the strength is |Σ b·exp(−Q·U·Q/2)·(Q·e)/√m|²·(n + 1)·ħ/(2ω). Σ runs over the primitive cell's N atoms, b is the natural element's coherent scattering length in pymatgen's table, U the atom's mean square displacement, m its mass and n the mode's occupation. The dynamical matrix is taken at Q with the atoms' positions in its phases, so e already holds the phase factor through which the atoms interfere. S(Q, E) is the sum of the strengths in an energy bin, averaged over the directions of Q, and divided by N and by the bin's width. Modes under 0.1 THz are left out.

### Polymorph S6

The phonons are the learned potential's, from a supercell of 1702 atoms. In each of 40 shells of Q, 0.25 1/Å thick, 100 vectors were drawn at random. The table gives S(Q, E) in thousandths of fm² per meV and atom, averaged over ranges of Q in 1/Å. Empty rows are skipped. Below the optical modes the scattering comes from few of the vectors, and is the least sure. Warming fills the low modes, but its thermal factor also weakens every one-phonon line, so the warm spectrum can lie under the cold one at high energies.

| Energy (meV) | 20 K, Q 0 to 2 | 20 K, Q 2 to 4 | 20 K, Q 4 to 6 | 20 K, Q 6 to 8 | 20 K, Q 8 to 10 | 300 K, Q 2 to 10 |
| --- | --- | --- | --- | --- | --- | --- |
| 0.0 to 1.7 | 0.9 | 25.1 | 59.7 | 68.6 | 112.9 | 265.3 |
| 1.7 to 3.4 | 8.0 | 94.9 | 203.7 | 378.2 | 575.1 | 657.4 |
| 3.4 to 5.0 | 7.9 | 74.6 | 174.9 | 311.7 | 465.3 | 392.3 |
| 5.0 to 6.7 | 4.8 | 48.9 | 112.5 | 202.4 | 301.3 | 229.6 |
| 6.7 to 8.4 | 3.6 | 36.6 | 84.9 | 154.9 | 227.5 | 155.8 |
| 8.4 to 10.1 | 2.9 | 28.6 | 70.0 | 127.2 | 194.1 | 118.5 |
| 10.1 to 11.8 | 2.2 | 21.8 | 53.0 | 94.5 | 141.7 | 72.2 |
| 11.8 to 13.4 | 1.7 | 16.4 | 40.6 | 75.1 | 110.2 | 53.4 |
| 13.4 to 15.1 | 1.7 | 15.6 | 37.2 | 69.3 | 99.5 | 46.2 |
| 15.1 to 16.8 | 1.4 | 13.2 | 32.3 | 58.5 | 83.5 | 35.0 |
| 16.8 to 18.5 | 1.0 | 9.1 | 21.4 | 39.5 | 58.1 | 23.9 |
| 18.5 to 20.2 | 1.0 | 8.9 | 21.6 | 38.8 | 58.9 | 22.3 |
| 20.2 to 21.9 | 0.5 | 4.9 | 12.0 | 22.1 | 32.6 | 11.5 |
| 21.9 to 23.5 | 0.4 | 3.3 | 8.0 | 15.0 | 21.3 | 8.8 |
| 23.5 to 25.2 | 0.4 | 2.7 | 7.1 | 12.7 | 17.7 | 6.4 |
| 25.2 to 26.9 | 0.5 | 3.9 | 10.0 | 17.6 | 25.7 | 8.2 |
| 26.9 to 28.6 | 0.5 | 3.4 | 8.0 | 15.5 | 22.5 | 8.4 |
| 28.6 to 30.3 | 0.4 | 2.6 | 6.4 | 11.7 | 18.1 | 6.3 |
| 30.3 to 31.9 | 1.3 | 6.0 | 16.0 | 29.3 | 42.8 | 11.4 |
| 31.9 to 33.6 | 1.2 | 6.0 | 16.7 | 29.4 | 43.5 | 12.2 |
| 33.6 to 35.3 | 1.6 | 7.1 | 20.1 | 35.8 | 50.1 | 11.6 |
| 35.3 to 37.0 | 0.7 | 3.2 | 8.5 | 15.9 | 22.4 | 7.3 |
| 37.0 to 38.7 | 0.5 | 2.4 | 6.1 | 12.0 | 18.2 | 5.5 |
| 38.7 to 40.3 | 0.1 | 0.3 | 0.8 | 1.5 | 2.0 | 0.7 |
| 40.3 to 42.0 | 0.4 | 1.5 | 4.8 | 8.2 | 11.2 | 2.2 |
| 42.0 to 43.7 | 0.1 | 0.6 | 1.6 | 3.0 | 4.3 | 1.6 |
| 43.7 to 45.4 | 0.2 | 0.8 | 2.2 | 4.1 | 5.1 | 0.9 |
| 45.4 to 47.1 | 0.2 | 0.8 | 2.6 | 4.2 | 5.5 | 1.5 |
| 48.7 to 50.4 | 0.4 | 1.4 | 4.4 | 7.6 | 10.0 | 2.3 |
| 50.4 to 52.1 | 0.1 | 0.4 | 1.3 | 2.2 | 3.2 | 0.7 |
| 52.1 to 53.8 | 0.2 | 0.6 | 2.0 | 3.1 | 4.3 | 0.9 |
| 53.8 to 55.5 | 0.2 | 0.8 | 2.5 | 4.0 | 5.4 | 1.2 |
| 55.5 to 57.1 | 0.1 | 0.2 | 0.7 | 1.1 | 1.5 | 0.4 |
| 57.1 to 58.8 | 0.1 | 0.4 | 1.2 | 2.0 | 2.6 | 0.7 |
| 58.8 to 60.5 | 0.2 | 0.7 | 2.5 | 3.5 | 5.3 | 1.4 |
| 60.5 to 62.2 | 0.5 | 1.9 | 5.8 | 8.6 | 13.5 | 3.0 |
| 62.2 to 63.9 | 0.1 | 0.4 | 1.2 | 1.6 | 2.6 | 0.6 |
| 63.9 to 65.6 | 0.1 | 0.3 | 1.2 | 1.6 | 2.7 | 0.8 |

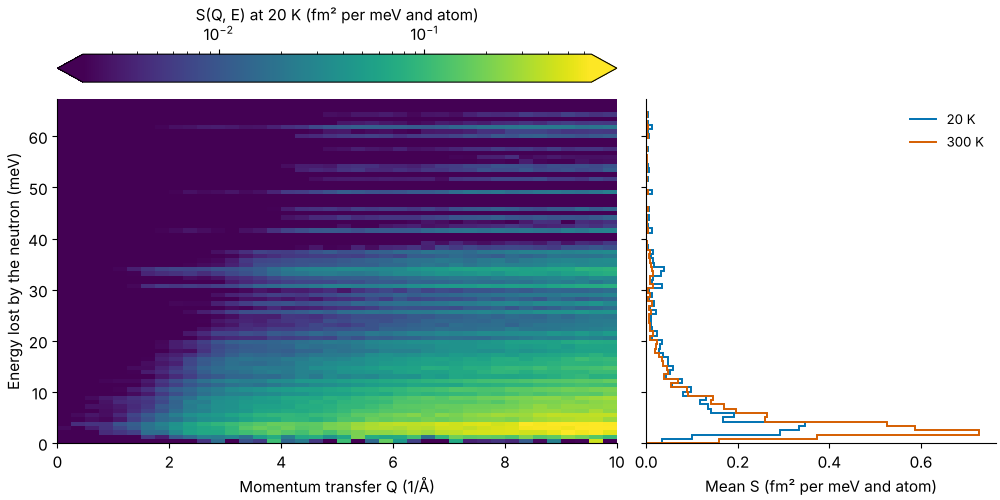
The coherent one-phonon scattering by a powder of S6 at 20 K (left, on a logarithmic scale), and its mean over Q from 2 to 10 1/Å at two temperatures (right). The speckle comes from sampling 100 vectors in each shell of Q.

These are the peaks of the mean spectrum at 20 K. A peak is a bin, 0.84 meV wide, that stands over three combined standard errors above the dip between it and any higher one. The search starts after the first bin that lies wholly above 0.1 THz, and at most the ten highest are listed.

| Energy (meV) | THz | S (fm² per meV and atom) | Standard error of S over ten batches of directions |
| --- | --- | --- | --- |
| 3.8 | 0.91 | 0.3466 | ±0.0045 |
| 5.5 | 1.32 | 0.1909 | ±0.0025 |
| 8.8 | 2.13 | 0.1295 | ±0.0009 |
| 10.5 | 2.54 | 0.0982 | ±0.0017 |
| 12.2 | 2.95 | 0.0780 | ±0.0012 |
| 14.7 | 3.56 | 0.0593 | ±0.0008 |
| 19.7 | 4.78 | 0.0339 | ±0.0005 |
| 21.4 | 5.18 | 0.0226 | ±0.0004 |
| 30.7 | 7.42 | 0.0348 | ±0.0004 |
| 34.0 | 8.23 | 0.0397 | ±0.0005 |

### Limits

As a test, six supercells were drawn from the harmonic phonons' own distribution of displacements, with zero-point motion. This is the rms force that the harmonic constants miss in them, as a share of the whole, at the first of 100, 300 and 600 K where it passes 40%. The test's supercell is smaller than the phonons', and has harmonic constants of its own. A large share need not shift an element's mean frequency much.

| T (K) | All atoms of S6 | S | Ca | Se | Hf |
| --- | --- | --- | --- | --- | --- |
| 600 | 38% | 36% | 38% | 47% | 31% |

The bars cover the sampling alone. Incoherent scattering, absorption, scattering by several phonons and the modes' widths are left out, as is which Q and E an instrument can reach. For Se in S6 47% of the rms force isn't harmonic at 600 K, so that element's motion is rough from there. No separate long-range electric term is added to the phonons, so the splitting of longitudinal from transverse optical modes is missing at Γ and rough near it.

## Powder patterns and thermal motion of polymorph S6

DFT here is VASP in r²SCAN+rVV10.

The phonons here are calculated in the learned interatomic potential that was used for the structure search.

A powder pattern is how a laboratory would recognise the phase. The lines' places follow from the cell by Bragg's law, λ = 2d sin θ, and their strengths from the structure factor F = Σ f·exp(−2π² g·U·g)·exp(2πi g·r), summed over the atoms. Here g is the reciprocal vector of length 1/d, r an atom's place, U its tensor of mean square displacements, and f its scattering strength. For X-rays f starts at the atomic number and falls with sin θ/λ, and for neutrons it's a fixed length, which doesn't grow with the atomic number. Both come from standard tables for neutral, natural atoms. The wavelength is set to λ = 1.5406 Å (copper Kα₁) throughout.

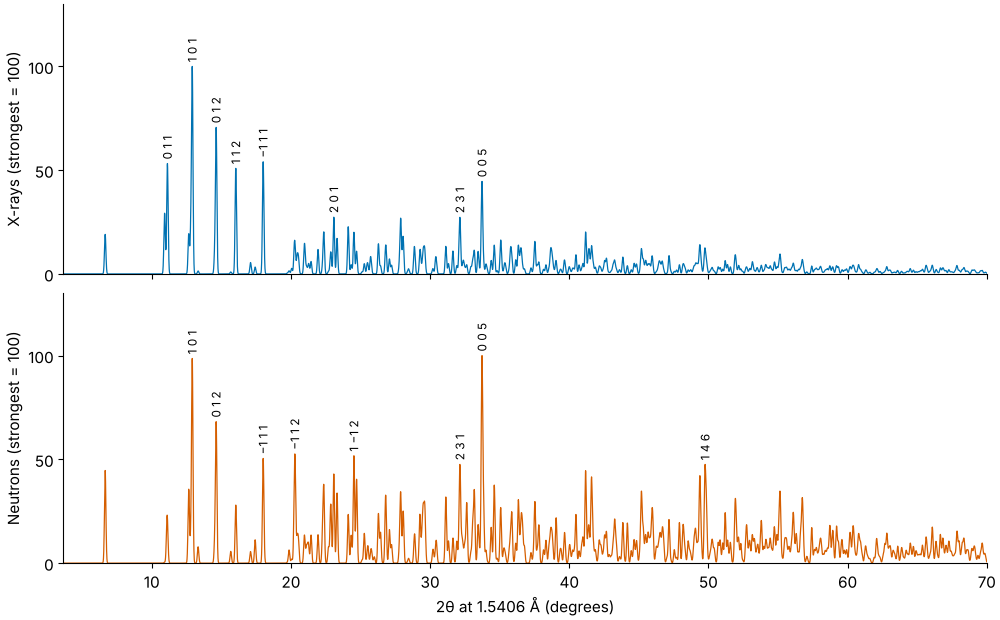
The calculated powder pattern of S6, for X-rays (top) and neutrons (bottom). Lines are given a full width of 0.12°, and some strong peaks are labelled, in the conventional cell of S6, by the reflection that adds the most at their top.

### Polymorph S6

DFT's static cell, in P1, has a = 8.623, b = 8.850 and c = 13.789 Å, with α = 72.1°, β = 85.0° and γ = 69.3°. The thermal strain comes from the learned potential's phonons in twelve strained cells. To first order it is the elastic compliance times Σ E·γ/V, where E is a mode's energy with its zero-point part, γ its Grüneisen tensor and V the volume. At 300 K that gives 0.18%, 0.61% and 1.12% along a, b and c. The cell then has a = 8.638, b = 8.904 and c = 13.943 Å, with α = 72.2°, β = 84.9° and γ = 69.6°, which is 2.2% larger in volume. The fractional coordinates are left as DFT's.

#### Thermal motion

An atom of mass m has U = Σ E·e·e*/(m·ω²), averaged over the mesh's wave vectors and summed over the branches, where E is a mode's energy with its zero-point part and e the atom's part of its eigenvector. These come from the learned potential's harmonic phonons, on a mesh of 8×10×6. A finite mesh misses a little of the longest waves' motion. At 300 K the distinct sites have the following, in Å², with B = 8π²U for the mean.

| Element and Wyckoff letter | x | y | z | Least U | Middle | Greatest | Mean U | B |
| --- | --- | --- | --- | --- | --- | --- | --- | --- |
| S a | 0.6397 | 0.1363 | 0.1389 | 0.0153 | 0.0236 | 0.0569 | 0.0319 | 2.52 |
| S a | 0.6056 | 0.4455 | 0.8867 | 0.0151 | 0.0330 | 0.0425 | 0.0302 | 2.39 |
| S a | 0.2610 | 0.6135 | 0.6879 | 0.0141 | 0.0208 | 0.0269 | 0.0206 | 1.63 |
| S a | 0.6110 | 0.3737 | 0.3152 | 0.0138 | 0.0202 | 0.0311 | 0.0217 | 1.71 |
| S a | 0.9931 | 0.5893 | 0.4435 | 0.0131 | 0.0161 | 0.0253 | 0.0182 | 1.43 |
| S a | 0.8383 | 0.7655 | 0.3197 | 0.0137 | 0.0194 | 0.0207 | 0.0179 | 1.42 |
| S a | 0.5171 | 0.0182 | 0.3697 | 0.0135 | 0.0171 | 0.0210 | 0.0172 | 1.36 |
| S a | 0.5974 | 0.7884 | 0.6797 | 0.0131 | 0.0183 | 0.0247 | 0.0187 | 1.48 |
| S a | 0.8444 | 0.3745 | 0.2565 | 0.0142 | 0.0211 | 0.0292 | 0.0215 | 1.70 |
| S a | 0.6993 | 0.0182 | 0.8779 | 0.0159 | 0.0451 | 0.0558 | 0.0390 | 3.08 |
| S a | 0.1247 | 0.0123 | 0.2913 | 0.0156 | 0.0196 | 0.0218 | 0.0190 | 1.50 |
| S a | 0.7421 | 0.0387 | 0.7287 | 0.0146 | 0.0300 | 0.0456 | 0.0301 | 2.37 |
| S a | 0.3406 | 0.4216 | 0.6195 | 0.0150 | 0.0180 | 0.0253 | 0.0195 | 1.54 |
| S a | 0.1792 | 0.2847 | 0.7005 | 0.0165 | 0.0219 | 0.0348 | 0.0244 | 1.93 |
| S a | 0.5595 | 0.6020 | 0.5020 | 0.0115 | 0.0147 | 0.0159 | 0.0140 | 1.11 |
| S a | 0.8642 | 0.9914 | 0.4919 | 0.0111 | 0.0153 | 0.0175 | 0.0146 | 1.15 |
| S a | 0.1866 | 0.2625 | 0.0439 | 0.0185 | 0.0402 | 0.0524 | 0.0370 | 2.92 |
| S a | 0.2694 | 0.0639 | 0.6681 | 0.0160 | 0.0251 | 0.0329 | 0.0246 | 1.95 |
| S a | 0.1954 | 0.1127 | 0.5147 | 0.0143 | 0.0206 | 0.0300 | 0.0216 | 1.71 |
| S a | 0.8293 | 0.6025 | 0.6846 | 0.0127 | 0.0182 | 0.0231 | 0.0180 | 1.42 |
| S a | 0.4734 | 0.8165 | 0.1822 | 0.0192 | 0.0294 | 0.0340 | 0.0275 | 2.17 |
| S a | 0.9576 | 0.3133 | 0.9957 | 0.0226 | 0.0343 | 0.0434 | 0.0334 | 2.64 |
| S a | 0.8335 | 0.2378 | 0.6855 | 0.0150 | 0.0170 | 0.0240 | 0.0187 | 1.47 |
| S a | 0.3578 | 0.2125 | 0.4236 | 0.0160 | 0.0184 | 0.0592 | 0.0312 | 2.46 |
| Ca a | 0.2044 | 0.7780 | 0.4763 | 0.0138 | 0.0226 | 0.0256 | 0.0207 | 1.63 |
| Ca a | 0.8236 | 0.3362 | 0.4659 | 0.0132 | 0.0198 | 0.0233 | 0.0188 | 1.48 |
| Se a | 0.0052 | 0.6757 | 0.0572 | 0.0281 | 0.0366 | 0.0606 | 0.0418 | 3.30 |
| Se a | 0.5181 | 0.6990 | 0.0612 | 0.0204 | 0.0364 | 0.0556 | 0.0375 | 2.96 |
| Se a | 0.2474 | 0.7659 | 0.2586 | 0.0182 | 0.0218 | 0.0311 | 0.0237 | 1.87 |
| Se a | 0.1829 | 0.4111 | 0.1517 | 0.0293 | 0.0397 | 0.0463 | 0.0384 | 3.03 |
| Se a | 0.1565 | 0.7464 | 0.9124 | 0.0319 | 0.0455 | 0.0537 | 0.0437 | 3.45 |
| Se a | 0.3126 | 0.9008 | 0.9377 | 0.0247 | 0.0420 | 0.0727 | 0.0465 | 3.67 |
| Se a | 0.4919 | 0.2697 | 0.8703 | 0.0146 | 0.0251 | 0.0529 | 0.0309 | 2.44 |
| Se a | 0.8939 | 0.0748 | 0.0852 | 0.0190 | 0.0249 | 0.0329 | 0.0256 | 2.02 |
| Hf a | 0.7994 | 0.0965 | 0.2910 | 0.0118 | 0.0139 | 0.0158 | 0.0138 | 1.09 |
| Hf a | 0.5832 | 0.4921 | 0.7004 | 0.0118 | 0.0136 | 0.0154 | 0.0136 | 1.07 |
| Hf a | 0.7335 | 0.7795 | 0.5013 | 0.0109 | 0.0121 | 0.0200 | 0.0143 | 1.13 |

| T (K) | Mean U of S | Mean U of Ca | Mean U of Se | Mean U of Hf |
| --- | --- | --- | --- | --- |
| 0 | 0.0035 | 0.0033 | 0.0032 | 0.0013 |
| 100 | 0.0088 | 0.0074 | 0.0124 | 0.0048 |
| 200 | 0.0162 | 0.0134 | 0.0241 | 0.0093 |
| 300 | 0.0238 | 0.0197 | 0.0360 | 0.0139 |
| 400 | 0.0315 | 0.0261 | 0.0479 | 0.0185 |
| 600 | 0.0469 | 0.0389 | 0.0718 | 0.0277 |
| 900 | 0.0702 | 0.0583 | 0.1076 | 0.0416 |

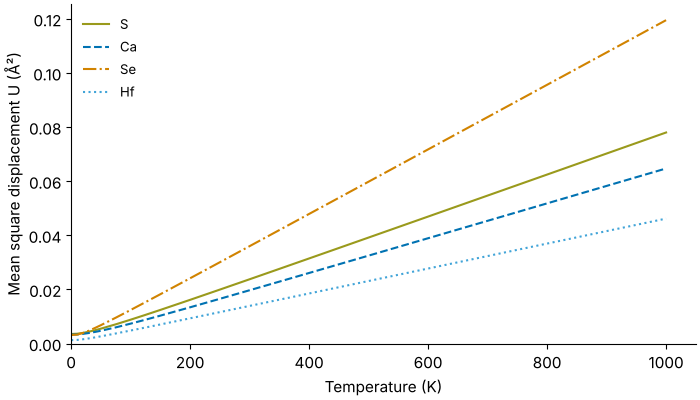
The harmonic mean square displacement along one direction in S6, averaged over directions and over each element's atoms. What remains at 0 K is zero-point motion.

#### The strongest X-ray line, worked through

For 1 0 1, d = 6.8516 Å, so 2θ = 12.91° and sin θ/λ = 0.0730 per Å. Each element's sum is over its atoms in the calculated cell of 37, and holds their phases and thermal factors.

| Element | f (electrons) | Sum, real part | Imaginary part |
| --- | --- | --- | --- |
| S | 14.95 | 0.715 | −1.734 |
| Ca | 18.30 | −0.663 | 0.059 |
| Se | 32.55 | −0.217 | 2.735 |
| Hf | 69.53 | 0.724 | 2.497 |

Adding f times each sum gives |F| = 241.4 electrons. The line's strength is |F|² times the number of equivalent reflections, 2, times the Lorentz and polarisation factor (1 + cos²2θ)/(sin²θ·cos θ) = 155.3. Neutrons have the same form without the factor 1 + cos²2θ.

#### Lines

From 2θ = 3.1° to 70°, 618 distinct reflections reach 1% of the strongest for X-rays or for neutrons. These are the 150 strongest. Reflections that overlap are listed apart.

| h k l | d (Å) | 2θ (°) | Equivalents | X-ray F (electrons) | X-ray strength (strongest = 100) | Neutron F (fm) | Neutron strength (strongest = 100) |
| --- | --- | --- | --- | --- | --- | --- | --- |
| 0 0 1 | 13.2738 | 6.65 | 2 | 54.7 | 19.6 | 12.8 | 45.9 |
| 1 0 0 | 8.0938 | 10.92 | 2 | 111.6 | 30.0 | 2.0 | 0.4 |
| 0 1 0 | 7.9752 | 11.09 | 2 | 47.4 | 5.3 | 11.3 | 12.9 |
| 0 1 1 | 7.9443 | 11.13 | 2 | 148.1 | 50.8 | 11.4 | 13.1 |
| 1 1 0 | 6.9882 | 12.66 | 2 | 104.7 | 19.6 | 21.5 | 36.2 |
| 1 1 1 | 6.9070 | 12.81 | 2 | 108.3 | 20.5 | 12.2 | 11.3 |
| 1 0 1 | 6.8516 | 12.91 | 2 | 241.4 | 100.0 | 36.5 | 100.0 |
| 0 0 2 | 6.6369 | 13.33 | 2 | 30.3 | 1.5 | 10.7 | 8.1 |
| 0 1 −1 | 6.0913 | 14.53 | 2 | 86.4 | 10.1 | 13.3 | 10.5 |
| 0 1 2 | 6.0502 | 14.63 | 2 | 230.8 | 70.9 | 34.1 | 68.5 |
| 1 1 2 | 5.5219 | 16.04 | 2 | 217.6 | 52.2 | 24.2 | 28.8 |
| 1 0 2 | 5.0839 | 17.43 | 2 | 60.6 | 3.4 | 16.7 | 11.6 |
| −1 1 1 | 4.9232 | 18.00 | 2 | 248.2 | 53.6 | 35.7 | 49.8 |
| 1 2 1 | 4.3825 | 20.25 | 2 | 132.0 | 11.9 | 30.8 | 29.4 |
| −1 1 2 | 4.3698 | 20.31 | 2 | 105.9 | 7.6 | 33.5 | 34.7 |
| 1 −1 1 | 4.3401 | 20.45 | 2 | 111.0 | 8.3 | 19.4 | 11.5 |
| 1 1 −2 | 4.3208 | 20.54 | 2 | 106.0 | 7.5 | 18.7 | 10.6 |
| 2 1 0 | 4.2348 | 20.96 | 2 | 125.6 | 10.0 | 19.7 | 11.2 |
| 2 1 1 | 4.2030 | 21.12 | 2 | 72.4 | 3.3 | 16.5 | 7.8 |
| 1 2 2 | 4.1399 | 21.45 | 2 | 100.8 | 6.2 | 22.4 | 13.9 |
| 2 0 0 | 4.0469 | 21.95 | 2 | 144.7 | 12.1 | 23.1 | 14.1 |
| 0 2 0 | 3.9876 | 22.28 | 2 | 78.0 | 3.4 | 23.5 | 14.2 |
| 0 2 2 | 3.9722 | 22.36 | 2 | 189.6 | 20.0 | 37.1 | 35.3 |
| 1 0 −3 | 3.9145 | 22.70 | 2 | 47.9 | 1.2 | 17.5 | 7.7 |
| 2 0 −1 | 3.8921 | 22.83 | 2 | 82.2 | 3.6 | 20.1 | 9.9 |
| 2 1 −1 | 3.8846 | 22.87 | 2 | 124.9 | 8.3 | 29.8 | 21.8 |
| 1 0 3 | 3.8510 | 23.08 | 2 | 54.7 | 1.6 | 22.0 | 11.7 |
| 2 0 1 | 3.8502 | 23.08 | 2 | 225.7 | 26.5 | 36.7 | 32.5 |
| 2 1 2 | 3.8124 | 23.31 | 2 | 185.7 | 17.6 | 38.4 | 34.8 |
| 1 2 −1 | 3.6872 | 24.12 | 2 | 221.8 | 23.4 | 33.0 | 24.1 |
| −1 1 3 | 3.6556 | 24.33 | 2 | 99.0 | 4.6 | 25.2 | 13.8 |
| 1 −1 2 | 3.6267 | 24.53 | 2 | 198.2 | 18.0 | 47.1 | 47.5 |
| 2 2 1 | 3.5991 | 24.72 | 2 | 157.8 | 11.2 | 44.4 | 41.5 |
| 0 2 3 | 3.5212 | 25.27 | 2 | 108.7 | 5.1 | 27.0 | 14.8 |
| 1 1 −3 | 3.3877 | 26.29 | 2 | 193.9 | 14.9 | 36.1 | 24.5 |
| 2 1 −2 | 3.3686 | 26.44 | 2 | 100.1 | 3.9 | 28.5 | 15.0 |
| 1 1 4 | 3.3237 | 26.80 | 2 | 162.7 | 10.1 | 40.2 | 29.1 |
| 2 1 3 | 3.2906 | 27.08 | 2 | 141.1 | 7.4 | 30.5 | 16.5 |
| −1 2 1 | 3.2724 | 27.23 | 2 | 108.1 | 4.3 | 22.7 | 9.0 |
| 2 −1 0 | 3.1976 | 27.88 | 2 | 230.6 | 18.6 | 40.4 | 27.3 |
| 2 2 −1 | 3.1949 | 27.90 | 2 | 159.2 | 8.8 | 20.9 | 7.3 |
| −1 2 2 | 3.1792 | 28.04 | 2 | 184.3 | 11.7 | 25.0 | 10.3 |
| 1 −2 0 | 3.1754 | 28.08 | 2 | 150.1 | 7.8 | 31.8 | 16.7 |
| 1 0 −4 | 3.0916 | 28.86 | 2 | 172.4 | 9.7 | 20.8 | 6.8 |
| 1 2 4 | 3.0866 | 28.90 | 2 | 128.1 | 5.3 | 24.4 | 9.4 |
| 1 0 4 | 3.0497 | 29.26 | 2 | 151.9 | 7.3 | 37.8 | 21.9 |
| −1 1 4 | 3.0338 | 29.42 | 2 | 96.6 | 2.9 | 28.6 | 12.4 |
| 0 2 4 | 3.0251 | 29.50 | 2 | 179.0 | 9.9 | 38.8 | 22.7 |
| 2 0 −3 | 3.0155 | 29.60 | 2 | 171.6 | 9.1 | 35.8 | 19.1 |
| 1 −1 3 | 3.0107 | 29.65 | 2 | 100.9 | 3.1 | 26.6 | 10.5 |
| 2 1 −3 | 2.8709 | 31.13 | 2 | 218.9 | 13.2 | 48.9 | 32.6 |
| 3 1 1 | 2.8538 | 31.32 | 2 | 136.7 | 5.1 | 28.6 | 11.0 |
| 1 3 0 | 2.8258 | 31.64 | 2 | 202.5 | 10.9 | 26.8 | 9.5 |
| 1 3 3 | 2.8014 | 31.92 | 2 | 122.6 | 3.9 | 28.8 | 10.8 |
| 0 1 −4 | 2.7870 | 32.09 | 2 | 201.0 | 10.4 | 34.2 | 15.1 |
| 2 3 1 | 2.7816 | 32.15 | 2 | 293.5 | 22.2 | 56.2 | 40.5 |
| 3 2 1 | 2.7434 | 32.61 | 2 | 73.4 | 1.3 | 24.7 | 7.6 |
| 2 −1 2 | 2.7415 | 32.64 | 2 | 112.9 | 3.2 | 42.6 | 22.6 |
| 1 1 5 | 2.7076 | 33.06 | 2 | 158.9 | 6.1 | 38.6 | 18.1 |
| 3 0 0 | 2.6979 | 33.18 | 2 | 185.1 | 8.2 | 50.6 | 30.9 |
| 2 3 0 | 2.6774 | 33.44 | 2 | 204.5 | 9.9 | 36.2 | 15.6 |
| 0 3 0 | 2.6584 | 33.69 | 2 | 215.0 | 10.8 | 45.6 | 24.4 |
| 0 0 5 | 2.6548 | 33.73 | 2 | 398.1 | 36.8 | 84.0 | 82.8 |
| 2 3 3 | 2.6465 | 33.84 | 2 | 121.8 | 3.4 | 44.2 | 22.7 |
| 0 2 −3 | 2.6056 | 34.39 | 2 | 171.7 | 6.6 | 36.6 | 15.2 |
| 2 0 −4 | 2.5908 | 34.59 | 2 | 195.9 | 8.4 | 42.2 | 19.9 |
| 0 2 5 | 2.5885 | 34.63 | 2 | 172.8 | 6.5 | 43.2 | 20.8 |
| 3 2 −1 | 2.5573 | 35.06 | 2 | 229.0 | 11.2 | 43.7 | 20.9 |
| 3 1 −2 | 2.5548 | 35.10 | 2 | 172.1 | 6.3 | 27.2 | 8.0 |
| 1 0 5 | 2.5081 | 35.77 | 2 | 188.0 | 7.2 | 27.3 | 7.9 |
| −2 2 1 | 2.5013 | 35.87 | 2 | 177.5 | 6.4 | 45.9 | 22.1 |
| 3 0 2 | 2.4826 | 36.15 | 2 | 187.0 | 7.0 | 30.9 | 9.8 |
| 0 3 −1 | 2.4706 | 36.33 | 2 | 236.0 | 11.0 | 49.1 | 24.6 |
| −2 2 2 | 2.4616 | 36.47 | 2 | 188.0 | 6.9 | 28.1 | 8.0 |
| 0 3 4 | 2.4568 | 36.54 | 2 | 208.4 | 8.5 | 35.7 | 12.9 |
| 2 3 4 | 2.4502 | 36.65 | 2 | 126.2 | 3.1 | 38.0 | 14.5 |
| 2 −1 3 | 2.4419 | 36.78 | 2 | 112.0 | 2.4 | 28.4 | 8.1 |
| 3 3 1 | 2.3946 | 37.53 | 2 | 292.2 | 15.7 | 55.7 | 29.9 |
| −1 3 2 | 2.3772 | 37.81 | 2 | 170.6 | 5.3 | 41.8 | 16.6 |
| −2 2 3 | 2.3467 | 38.32 | 2 | 160.0 | 4.5 | 34.8 | 11.2 |
| 1 1 −5 | 2.3043 | 39.06 | 2 | 140.2 | 3.3 | 34.3 | 10.6 |
| 2 3 5 | 2.2266 | 40.48 | 2 | 246.4 | 9.4 | 53.2 | 23.8 |
| 2 0 5 | 2.2003 | 40.99 | 2 | 180.3 | 4.9 | 38.2 | 12.0 |
| −2 1 5 | 2.1910 | 41.17 | 2 | 313.4 | 14.7 | 68.5 | 38.3 |
| 1 4 1 | 2.1895 | 41.20 | 2 | 189.5 | 5.4 | 31.8 | 8.3 |
| −1 1 6 | 2.1805 | 41.38 | 2 | 224.4 | 7.4 | 41.2 | 13.8 |
| 2 −2 2 | 2.1701 | 41.58 | 2 | 239.7 | 8.4 | 59.2 | 28.1 |
| 2 4 1 | 2.1682 | 41.62 | 2 | 185.9 | 5.0 | 43.1 | 14.9 |
| 2 −1 4 | 2.1631 | 41.72 | 2 | 171.9 | 4.3 | 32.6 | 8.4 |
| 4 1 0 | 2.1422 | 42.15 | 2 | 142.8 | 2.9 | 33.6 | 8.8 |
| 1 0 6 | 2.1236 | 42.54 | 2 | 200.8 | 5.6 | 38.9 | 11.7 |
| 4 2 0 | 2.1174 | 42.67 | 2 | 229.1 | 7.2 | 44.2 | 15.0 |
| 3 2 5 | 2.0897 | 43.26 | 2 | 209.3 | 5.9 | 50.1 | 18.8 |
| 0 4 1 | 2.0628 | 43.86 | 2 | 226.2 | 6.6 | 44.2 | 14.3 |
| 3 3 −2 | 2.0492 | 44.16 | 2 | 131.2 | 2.2 | 35.8 | 9.2 |
| 3 4 2 | 2.0275 | 44.66 | 2 | 198.1 | 4.9 | 38.5 | 10.5 |
| 2 3 6 | 2.0072 | 45.13 | 2 | 167.3 | 3.4 | 33.8 | 8.0 |
| 4 1 −2 | 2.0047 | 45.19 | 2 | 209.6 | 5.3 | 48.5 | 16.3 |
| −3 1 4 | 2.0044 | 45.20 | 2 | 175.3 | 3.7 | 36.8 | 9.4 |
| 4 3 1 | 1.9997 | 45.31 | 2 | 219.0 | 5.8 | 47.9 | 15.8 |
| −2 3 1 | 1.9845 | 45.68 | 2 | 162.3 | 3.1 | 36.6 | 9.1 |
| 0 1 7 | 1.9805 | 45.78 | 2 | 188.4 | 4.2 | 37.1 | 9.3 |
| 4 1 3 | 1.9738 | 45.94 | 2 | 195.1 | 4.5 | 44.4 | 13.3 |
| 1 4 5 | 1.9710 | 46.01 | 2 | 143.0 | 2.4 | 45.3 | 13.8 |
| −2 3 3 | 1.9442 | 46.68 | 2 | 199.4 | 4.5 | 38.1 | 9.5 |
| 2 −3 0 | 1.9403 | 46.78 | 2 | 121.6 | 1.7 | 34.6 | 7.8 |
| 2 0 6 | 1.9255 | 47.16 | 2 | 241.9 | 6.4 | 52.4 | 17.6 |
| −3 2 3 | 1.8972 | 47.91 | 2 | 201.7 | 4.3 | 56.0 | 19.6 |
| 4 3 −1 | 1.8881 | 48.16 | 2 | 177.6 | 3.3 | 46.8 | 13.6 |
| 3 0 5 | 1.8742 | 48.54 | 2 | 137.0 | 1.9 | 41.2 | 10.4 |
| 2 3 −4 | 1.8441 | 49.38 | 2 | 323.6 | 10.4 | 76.7 | 35.1 |
| 3 3 6 | 1.8406 | 49.48 | 2 | 211.2 | 4.4 | 41.5 | 10.2 |
| 1 4 6 | 1.8319 | 49.73 | 2 | 310.6 | 9.4 | 73.8 | 32.1 |
| 1 −2 5 | 1.8306 | 49.77 | 2 | 167.1 | 2.7 | 46.4 | 12.7 |
| 3 4 5 | 1.8286 | 49.83 | 2 | 153.4 | 2.3 | 39.7 | 9.2 |
| −2 2 6 | 1.8278 | 49.85 | 2 | 92.1 | 0.8 | 38.4 | 8.6 |
| 4 0 3 | 1.8268 | 49.88 | 2 | 155.0 | 2.3 | 36.2 | 7.7 |
| 2 −2 4 | 1.8133 | 50.28 | 2 | 159.4 | 2.4 | 40.1 | 9.3 |
| 4 −1 1 | 1.7827 | 51.20 | 2 | 268.1 | 6.6 | 66.7 | 24.9 |
| 4 2 5 | 1.7771 | 51.37 | 2 | 188.5 | 3.2 | 40.1 | 9.0 |
| 2 5 3 | 1.7706 | 51.58 | 2 | 194.1 | 3.4 | 40.9 | 9.3 |
| 0 4 6 | 1.7606 | 51.89 | 2 | 221.2 | 4.3 | 46.9 | 12.1 |
| 2 −3 2 | 1.7593 | 51.93 | 2 | 223.5 | 4.4 | 53.3 | 15.5 |
| 1 5 2 | 1.7577 | 51.98 | 2 | 189.0 | 3.2 | 48.1 | 12.7 |
| 1 2 −6 | 1.7516 | 52.18 | 2 | 210.5 | 3.9 | 40.2 | 8.8 |
| 0 1 −7 | 1.7337 | 52.76 | 2 | 176.9 | 2.7 | 51.6 | 14.2 |
| 3 2 7 | 1.7021 | 53.82 | 2 | 170.1 | 2.4 | 50.3 | 13.1 |
| 4 2 −4 | 1.6843 | 54.43 | 2 | 183.2 | 2.7 | 43.4 | 9.6 |
| 5 1 2 | 1.6667 | 55.06 | 2 | 155.7 | 1.9 | 42.7 | 9.1 |
| 0 5 3 | 1.6647 | 55.13 | 2 | 196.7 | 3.0 | 42.5 | 9.0 |
| −2 2 7 | 1.6637 | 55.16 | 2 | 265.1 | 5.4 | 62.1 | 19.2 |
| 0 3 −5 | 1.6514 | 55.61 | 2 | 187.1 | 2.7 | 42.9 | 9.0 |
| 1 −2 6 | 1.6389 | 56.07 | 2 | 152.0 | 1.7 | 44.5 | 9.6 |
| 0 5 4 | 1.6378 | 56.11 | 2 | 139.0 | 1.4 | 43.7 | 9.3 |
| 2 3 8 | 1.6325 | 56.31 | 2 | 133.9 | 1.3 | 52.2 | 13.1 |
| 4 1 −5 | 1.6215 | 56.73 | 2 | 140.8 | 1.4 | 42.1 | 8.4 |
| 2 1 8 | 1.6214 | 56.73 | 2 | 188.1 | 2.6 | 42.2 | 8.5 |
| 5 2 −2 | 1.6207 | 56.76 | 2 | 189.6 | 2.6 | 52.2 | 12.9 |
| 1 5 −1 | 1.6036 | 57.42 | 2 | 190.5 | 2.6 | 48.1 | 10.8 |
| 2 4 −4 | 1.5708 | 58.73 | 2 | 181.9 | 2.2 | 52.9 | 12.6 |
| 4 3 −4 | 1.5593 | 59.21 | 2 | 221.0 | 3.2 | 59.1 | 15.5 |
| −3 1 7 | 1.5499 | 59.60 | 2 | 168.9 | 1.8 | 45.6 | 9.2 |
| −2 4 5 | 1.5359 | 60.20 | 2 | 197.2 | 2.5 | 49.6 | 10.7 |
| 0 5 −1 | 1.5312 | 60.41 | 2 | 168.2 | 1.8 | 53.3 | 12.3 |
| −1 1 9 | 1.4941 | 62.07 | 2 | 123.6 | 0.9 | 45.3 | 8.5 |
| 2 1 −8 | 1.4782 | 62.81 | 2 | 187.7 | 2.0 | 48.5 | 9.6 |
| 5 1 5 | 1.4618 | 63.60 | 2 | 144.6 | 1.2 | 43.6 | 7.6 |
| 2 6 0 | 1.4129 | 66.08 | 2 | 206.3 | 2.2 | 48.5 | 8.9 |
| −4 3 3 | 1.4022 | 66.65 | 2 | 178.2 | 1.6 | 50.3 | 9.5 |
| 0 1 −9 | 1.3796 | 67.88 | 2 | 175.0 | 1.5 | 45.7 | 7.6 |

### Limits

As a test, six supercells were drawn from the harmonic phonons' own distribution of displacements, with zero-point motion. This is the rms force that the harmonic constants miss in them, as a share of the whole, at the first of 100, 300 and 600 K where it passes 40%. The test's supercell is smaller than the phonons', and has harmonic constants of its own. A large share need not shift an element's mean frequency much.

| T (K) | All atoms of S6 | S | Ca | Se | Hf |
| --- | --- | --- | --- | --- | --- |
| 600 | 38% | 36% | 38% | 47% | 31% |

Texture, absorption, anomalous scattering and diffuse scattering are left out. For Se in S6 47% of the rms force isn't harmonic at 600 K, so that element's motion is rough from there. No separate long-range electric term is added to the phonons, so the splitting of longitudinal from transverse optical modes is missing at Γ and rough near it.

## Local structure and the atoms' vibrations of polymorph S6

The phonons here are calculated in the learned interatomic potential that was used for the structure search.

Total scattering and X-ray absorption fine structure see distances between atoms, blurred by vibration. Neighbours tend to move together, so the blur is less than their separate motions would give. For two atoms joined by the unit vector d, the mean square relative displacement is σ² = d·U₁·d + d·U₂·d − 2⟨(d·u₁)(d·u₂)⟩, where U is an atom's own mean square displacement and the last term is summed over all the phonons with their phases.

### Polymorph S6

The phonons are the learned potential's, from a supercell of 1702 atoms and a mesh of 8×10×6 wave vectors. Distances are those of its static structure, with no thermal expansion.

#### Near contacts

Each row is a set of contacts that symmetry makes equal, in the first shell of its two elements. Two elements are listed if their shortest distance is within 1.25 times the larger of their nearest-neighbour distances. A shell ends at the widest gap in their distances that begins within 1.35 times the shortest. σ² is in Å². The last column is the share of the two atoms' separate motion at 300 K that their moving together removes.

| Pair | Length (Å) | In the primitive cell | σ² at 20 K | σ² at 100 K | σ² at 200 K | σ² at 300 K | σ² at 450 K | σ² at 600 K | Correlation |
| --- | --- | --- | --- | --- | --- | --- | --- | --- | --- |
| S–S | 2.015 | 1 | 0.0021 | 0.0022 | 0.0023 | 0.0026 | 0.0033 | 0.0041 | 96% |
| S–S | 2.028 | 1 | 0.0022 | 0.0022 | 0.0023 | 0.0027 | 0.0034 | 0.0042 | 94% |
| S–S | 2.036 | 1 | 0.0022 | 0.0022 | 0.0023 | 0.0027 | 0.0034 | 0.0042 | 96% |
| S–S | 2.062 | 1 | 0.0023 | 0.0023 | 0.0025 | 0.0030 | 0.0038 | 0.0048 | 92% |
| S–S | 2.080 | 1 | 0.0022 | 0.0022 | 0.0023 | 0.0027 | 0.0034 | 0.0042 | 92% |
| S–S | 2.081 | 1 | 0.0021 | 0.0021 | 0.0023 | 0.0026 | 0.0033 | 0.0041 | 95% |
| S–S | 2.081 | 1 | 0.0022 | 0.0022 | 0.0024 | 0.0027 | 0.0035 | 0.0043 | 92% |
| S–S | 2.085 | 1 | 0.0020 | 0.0021 | 0.0022 | 0.0025 | 0.0031 | 0.0038 | 92% |
| S–S | 2.095 | 1 | 0.0026 | 0.0026 | 0.0029 | 0.0034 | 0.0045 | 0.0057 | 94% |
| S–S | 2.103 | 1 | 0.0022 | 0.0022 | 0.0023 | 0.0026 | 0.0034 | 0.0042 | 93% |
| S–S | 2.106 | 1 | 0.0022 | 0.0022 | 0.0023 | 0.0027 | 0.0034 | 0.0042 | 94% |
| S–S | 2.137 | 1 | 0.0024 | 0.0025 | 0.0028 | 0.0033 | 0.0043 | 0.0054 | 90% |
| Ca–S | 2.703 | 1 | 0.0033 | 0.0036 | 0.0047 | 0.0062 | 0.0087 | 0.0113 | 83% |
| Ca–S | 2.756 | 1 | 0.0039 | 0.0043 | 0.0060 | 0.0082 | 0.0116 | 0.0152 | 83% |
| Ca–S | 2.769 | 1 | 0.0039 | 0.0043 | 0.0059 | 0.0080 | 0.0114 | 0.0150 | 73% |
| Ca–S | 2.795 | 1 | 0.0040 | 0.0044 | 0.0061 | 0.0083 | 0.0119 | 0.0156 | 81% |
| Ca–S | 2.831 | 1 | 0.0040 | 0.0046 | 0.0065 | 0.0089 | 0.0128 | 0.0168 | 77% |
| Ca–S | 2.848 | 1 | 0.0041 | 0.0050 | 0.0074 | 0.0103 | 0.0148 | 0.0194 | 61% |
| Ca–S | 2.872 | 1 | 0.0044 | 0.0054 | 0.0080 | 0.0111 | 0.0161 | 0.0211 | 62% |
| Ca–S | 2.873 | 1 | 0.0043 | 0.0052 | 0.0076 | 0.0105 | 0.0152 | 0.0200 | 77% |
| Ca–S | 2.891 | 1 | 0.0049 | 0.0059 | 0.0089 | 0.0125 | 0.0181 | 0.0239 | 62% |
| Ca–S | 3.005 | 1 | 0.0053 | 0.0068 | 0.0107 | 0.0152 | 0.0222 | 0.0293 | 54% |
| Ca–S | 3.007 | 1 | 0.0058 | 0.0078 | 0.0127 | 0.0182 | 0.0266 | 0.0352 | 56% |
| Ca–S | 3.074 | 1 | 0.0054 | 0.0082 | 0.0137 | 0.0197 | 0.0289 | 0.0383 | 48% |
| Ca–S | 3.121 | 1 | 0.0054 | 0.0078 | 0.0128 | 0.0184 | 0.0270 | 0.0357 | 50% |
| Ca–S | 3.143 | 1 | 0.0064 | 0.0099 | 0.0168 | 0.0243 | 0.0359 | 0.0476 | 48% |
| Se–S | 2.173 | 1 | 0.0019 | 0.0019 | 0.0022 | 0.0027 | 0.0036 | 0.0045 | 96% |
| Se–S | 2.184 | 1 | 0.0018 | 0.0018 | 0.0020 | 0.0024 | 0.0032 | 0.0040 | 96% |
| Se–S | 2.185 | 1 | 0.0018 | 0.0018 | 0.0020 | 0.0025 | 0.0032 | 0.0041 | 97% |
| Se–S | 2.227 | 1 | 0.0019 | 0.0020 | 0.0023 | 0.0028 | 0.0037 | 0.0047 | 93% |
| Se–S | 2.237 | 1 | 0.0022 | 0.0023 | 0.0028 | 0.0035 | 0.0048 | 0.0062 | 96% |
| Se–S | 2.240 | 1 | 0.0020 | 0.0021 | 0.0024 | 0.0030 | 0.0041 | 0.0052 | 92% |
| Se–S | 2.259 | 1 | 0.0023 | 0.0023 | 0.0028 | 0.0035 | 0.0049 | 0.0063 | 96% |
| Se–S | 2.288 | 1 | 0.0023 | 0.0024 | 0.0030 | 0.0038 | 0.0053 | 0.0068 | 93% |
| Hf–S | 2.474 | 1 | 0.0020 | 0.0021 | 0.0026 | 0.0033 | 0.0045 | 0.0059 | 89% |
| Hf–S | 2.474 | 1 | 0.0020 | 0.0022 | 0.0029 | 0.0038 | 0.0053 | 0.0068 | 83% |
| Hf–S | 2.480 | 1 | 0.0020 | 0.0021 | 0.0026 | 0.0033 | 0.0046 | 0.0060 | 89% |
| Hf–S | 2.517 | 1 | 0.0021 | 0.0022 | 0.0028 | 0.0036 | 0.0050 | 0.0065 | 87% |
| Hf–S | 2.517 | 1 | 0.0022 | 0.0023 | 0.0029 | 0.0038 | 0.0053 | 0.0069 | 86% |
| Hf–S | 2.520 | 1 | 0.0022 | 0.0025 | 0.0033 | 0.0044 | 0.0062 | 0.0081 | 81% |
| Hf–S | 2.529 | 1 | 0.0022 | 0.0024 | 0.0031 | 0.0041 | 0.0058 | 0.0076 | 86% |
| Hf–S | 2.553 | 1 | 0.0022 | 0.0023 | 0.0029 | 0.0038 | 0.0053 | 0.0069 | 87% |
| Hf–S | 2.560 | 1 | 0.0022 | 0.0024 | 0.0031 | 0.0041 | 0.0057 | 0.0074 | 89% |
| Hf–S | 2.593 | 1 | 0.0023 | 0.0024 | 0.0032 | 0.0043 | 0.0060 | 0.0078 | 86% |
| Hf–S | 2.594 | 1 | 0.0023 | 0.0025 | 0.0033 | 0.0044 | 0.0061 | 0.0080 | 86% |
| Hf–S | 2.603 | 1 | 0.0024 | 0.0026 | 0.0035 | 0.0046 | 0.0065 | 0.0085 | 83% |
| Hf–S | 2.603 | 1 | 0.0025 | 0.0028 | 0.0039 | 0.0052 | 0.0074 | 0.0097 | 82% |
| Hf–S | 2.603 | 1 | 0.0024 | 0.0026 | 0.0035 | 0.0047 | 0.0066 | 0.0087 | 82% |
| Hf–S | 2.612 | 1 | 0.0025 | 0.0028 | 0.0038 | 0.0051 | 0.0073 | 0.0095 | 87% |
| Hf–S | 2.633 | 1 | 0.0025 | 0.0028 | 0.0038 | 0.0051 | 0.0073 | 0.0095 | 87% |
| Hf–S | 2.651 | 1 | 0.0025 | 0.0029 | 0.0041 | 0.0055 | 0.0079 | 0.0103 | 82% |
| Hf–S | 2.678 | 1 | 0.0029 | 0.0035 | 0.0051 | 0.0070 | 0.0101 | 0.0133 | 77% |
| Hf–S | 2.730 | 1 | 0.0028 | 0.0032 | 0.0046 | 0.0064 | 0.0091 | 0.0120 | 76% |
| Hf–S | 2.782 | 1 | 0.0030 | 0.0039 | 0.0060 | 0.0084 | 0.0122 | 0.0161 | 70% |
| Hf–S | 2.794 | 1 | 0.0032 | 0.0042 | 0.0066 | 0.0093 | 0.0136 | 0.0180 | 70% |
| Ca–Se | 3.028 | 1 | 0.0040 | 0.0055 | 0.0091 | 0.0130 | 0.0191 | 0.0253 | 71% |
| Se–Se | 2.324 | 1 | 0.0016 | 0.0017 | 0.0022 | 0.0030 | 0.0042 | 0.0054 | 96% |
| Se–Se | 2.334 | 1 | 0.0016 | 0.0017 | 0.0023 | 0.0030 | 0.0043 | 0.0056 | 96% |
| Se–Se | 2.335 | 1 | 0.0016 | 0.0018 | 0.0023 | 0.0031 | 0.0044 | 0.0057 | 96% |
| Se–Se | 2.364 | 1 | 0.0017 | 0.0018 | 0.0024 | 0.0032 | 0.0045 | 0.0059 | 96% |
| Hf–Se | 2.793 | 1 | 0.0019 | 0.0025 | 0.0041 | 0.0058 | 0.0086 | 0.0113 | 81% |
| Hf–Se | 2.885 | 1 | 0.0027 | 0.0044 | 0.0078 | 0.0114 | 0.0168 | 0.0224 | 68% |

Where a shell is narrow, a measurement sees its thermal σ² and the static variance of its lengths added together. By kind, and split at any gap of over 0.2 Å, these are:

| Pair | Contacts in the primitive cell | Mean length (Å) | Static variance (Å²) | Thermal σ² at 20 K (Å²) | At 300 K | Range of lengths (Å) | Range of σ² at 300 K |
| --- | --- | --- | --- | --- | --- | --- | --- |
| S–S | 12 | 2.076 | 0.0011 | 0.0022 | 0.0028 | 2.015 to 2.137 | 0.0025 to 0.0034 |
| Ca–S | 14 | 2.906 | 0.0183 | 0.0046 | 0.0128 | 2.703 to 3.143 | 0.0062 to 0.0243 |
| Se–S | 8 | 2.224 | 0.0014 | 0.0020 | 0.0030 | 2.173 to 2.288 | 0.0024 to 0.0038 |
| Hf–S | 21 | 2.595 | 0.0082 | 0.0024 | 0.0050 | 2.474 to 2.794 | 0.0033 to 0.0093 |
| Ca–Se | 1 | 3.028 | 0.0000 | 0.0040 | 0.0130 | 3.028 to 3.028 | 0.0130 to 0.0130 |
| Se–Se | 4 | 2.339 | 0.0002 | 0.0016 | 0.0031 | 2.324 to 2.364 | 0.0030 to 0.0032 |
| Hf–Se | 2 | 2.839 | 0.0021 | 0.0023 | 0.0086 | 2.793 to 2.885 | 0.0058 to 0.0114 |

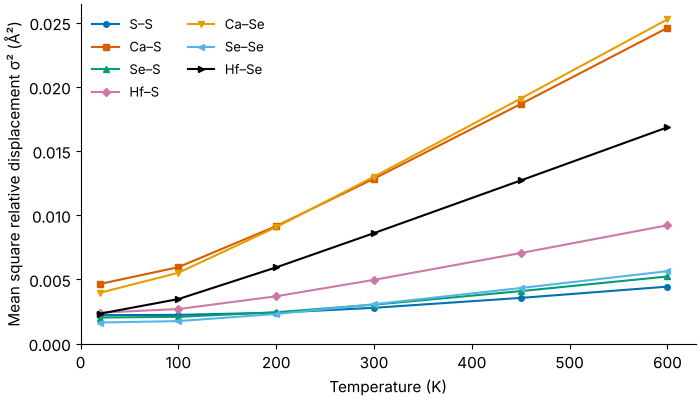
The mean σ² of each kind of near contact in S6. A stiff bond has a small value that rises slowly.

#### Pair distribution

Every pair within 13.5 Å adds a Gaussian of variance σ² at its distance. With ρᵢⱼ(r) the pairs of two elements per Å and per atom, each counted from both of its atoms, ρ the atoms per Å³ and w an element's weight, G(r) = Σ wᵢ·wⱼ·ρᵢⱼ(r)/(⟨w⟩²·r) − 4πr·ρ. Here ρ = 1/25.015. For X-rays w is taken as the atomic number, and for neutrons it is the natural element's scattering length in pymatgen's table. At 300 K, in 1/Å²:

| r (Å) | X-rays | neutrons |
| --- | --- | --- |
| 1.20 | −0.60 | −0.60 |
| 1.30 | −0.65 | −0.65 |
| 1.40 | −0.70 | −0.70 |
| 1.50 | −0.75 | −0.75 |
| 1.60 | −0.80 | −0.80 |
| 1.70 | −0.85 | −0.85 |
| 1.80 | −0.90 | −0.90 |
| 1.90 | −0.94 | −0.94 |
| 2.00 | −0.58 | −0.59 |
| 2.10 | −0.10 | −0.07 |
| 2.20 | 0.09 | 0.41 |
| 2.30 | 0.35 | 1.17 |
| 2.40 | 0.11 | 0.34 |
| 2.50 | 1.45 | 0.36 |
| 2.60 | 1.67 | 0.48 |
| 2.70 | 0.52 | −0.05 |
| 2.80 | 0.15 | −0.12 |
| 2.90 | −0.41 | −0.47 |
| 3.00 | −0.84 | −0.77 |
| 3.10 | −0.96 | −0.88 |
| 3.20 | −0.89 | −0.79 |
| 3.30 | −0.60 | −0.41 |
| 3.40 | −0.04 | 0.19 |
| 3.50 | 0.94 | 0.81 |
| 3.60 | 1.34 | 1.06 |
| 3.70 | 0.63 | 0.79 |
| 3.80 | 0.12 | 0.42 |
| 3.90 | 0.07 | 0.23 |
| 4.00 | 0.07 | 0.15 |
| 4.10 | −0.15 | −0.02 |
| 4.20 | −0.48 | −0.27 |
| 4.30 | −0.71 | −0.46 |
| 4.40 | −0.71 | −0.50 |
| 4.50 | −0.63 | −0.46 |
| 4.60 | −0.56 | −0.42 |
| 4.70 | −0.37 | −0.27 |
| 4.80 | −0.08 | −0.04 |
| 4.90 | 0.03 | 0.04 |
| 5.00 | −0.04 | 0.00 |
| 5.10 | −0.14 | −0.03 |
| 5.20 | −0.18 | −0.03 |
| 5.30 | −0.16 | 0.00 |
| 5.40 | −0.12 | 0.04 |
| 5.50 | 0.01 | 0.13 |
| 5.60 | 0.36 | 0.37 |
| 5.70 | 0.59 | 0.53 |
| 5.80 | 0.39 | 0.38 |
| 5.90 | 0.02 | 0.10 |
| 6.00 | −0.21 | −0.10 |
| 6.10 | −0.24 | −0.18 |
| 6.20 | −0.18 | −0.16 |
| 6.30 | −0.09 | −0.08 |
| 6.40 | −0.06 | −0.06 |
| 6.50 | −0.12 | −0.11 |
| 6.60 | −0.14 | −0.14 |
| 6.70 | −0.14 | −0.14 |
| 6.80 | −0.20 | −0.16 |
| 6.90 | −0.25 | −0.19 |
| 7.00 | −0.18 | −0.20 |
| 7.10 | 0.07 | −0.16 |
| 7.20 | 0.29 | −0.11 |
| 7.30 | 0.36 | −0.05 |
| 7.40 | 0.18 | −0.04 |
| 7.50 | −0.07 | −0.06 |
| 7.60 | −0.22 | −0.12 |
| 7.70 | −0.29 | −0.20 |
| 7.80 | −0.22 | −0.21 |
| 7.90 | −0.02 | −0.10 |
| 8.00 | 0.16 | 0.08 |

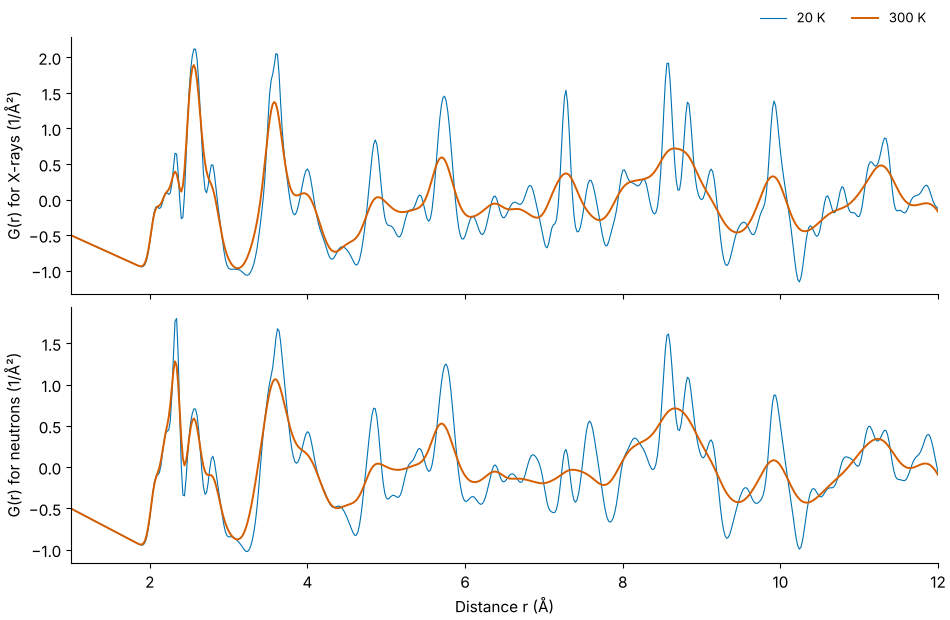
The reduced pair distribution function of S6 at 20 and 300 K, weighted for X-rays and for neutrons. The peaks' widths come from harmonic vibration alone, with no instrument's blur.

#### Kinetic energies and isotopes

An atom's kinetic energy K is half of its share of every mode's energy, and its mean force constant is its mass times its mean square angular frequency. K exceeds the classical 3kT/2 by an amount that, when hot, goes as the force constant over the mass, so among one element's sites the stiffest draws the heavy isotopes most. Modes too soft to count elsewhere are given their classical energy here. For a nominal isotope one unit heavier than the element's mean mass m, whether or not it has one, ln β = (K/kT − 3/2)/(m + 1), to first order in the mass. For the first site below at 300 K that is (44.223/25.852 − 1.5)/(32.06 + 1) = 6.37×10⁻³. Between two phases at equilibrium the difference of their 1000 ln β is the vibrational part of the fractionation, per thousand. In the heaviest elements the nucleus's size matters more.

| Element | Atoms | Nearest neighbour (Å) | K at 20 K (meV) | K at 300 K | K at 600 K | Force constant (N/m) | 1000 ln β at 300 K | At 600 K |
| --- | --- | --- | --- | --- | --- | --- | --- | --- |
| S | 1 | 2.184 | 22.062 | 44.223 | 80.386 | 146 | 6.37 | 1.66 |
| S | 1 | 2.185 | 22.614 | 44.285 | 80.416 | 147 | 6.44 | 1.67 |
| S | 1 | 2.081 | 22.711 | 44.188 | 80.376 | 146 | 6.33 | 1.65 |
| S | 1 | 2.106 | 23.002 | 44.312 | 80.440 | 149 | 6.47 | 1.69 |
| S | 1 | 2.103 | 23.032 | 44.281 | 80.422 | 148 | 6.44 | 1.68 |
| S | 1 | 2.103 | 23.214 | 44.263 | 80.410 | 147 | 6.42 | 1.67 |
| S | 1 | 2.081 | 24.470 | 44.730 | 80.653 | 160 | 6.96 | 1.81 |
| S | 1 | 2.085 | 24.616 | 44.918 | 80.764 | 166 | 7.18 | 1.88 |
| S | 1 | 2.106 | 22.135 | 43.975 | 80.263 | 140 | 6.08 | 1.58 |
| S | 1 | 2.036 | 22.314 | 44.499 | 80.547 | 154 | 6.69 | 1.75 |
| S | 1 | 2.227 | 24.020 | 44.306 | 80.404 | 146 | 6.47 | 1.67 |
| S | 1 | 2.036 | 23.920 | 45.449 | 81.076 | 182 | 7.81 | 2.06 |
| S | 1 | 2.081 | 24.839 | 45.400 | 81.031 | 180 | 7.75 | 2.03 |
| S | 1 | 2.028 | 23.038 | 44.992 | 80.826 | 169 | 7.27 | 1.91 |
| S | 1 | 2.520 | 23.845 | 43.867 | 80.160 | 133 | 5.95 | 1.52 |
| S | 1 | 2.474 | 22.502 | 43.442 | 79.944 | 122 | 5.46 | 1.40 |
| S | 1 | 2.015 | 23.152 | 44.754 | 80.681 | 161 | 6.99 | 1.83 |
| S | 1 | 2.028 | 23.502 | 45.006 | 80.822 | 169 | 7.29 | 1.91 |
| S | 1 | 2.062 | 23.882 | 44.900 | 80.750 | 165 | 7.16 | 1.87 |
| S | 1 | 2.085 | 24.816 | 44.983 | 80.798 | 167 | 7.26 | 1.90 |
| S | 1 | 2.173 | 23.076 | 44.477 | 80.512 | 152 | 6.67 | 1.73 |
| S | 1 | 2.015 | 22.093 | 44.381 | 80.487 | 151 | 6.56 | 1.71 |
| S | 1 | 2.080 | 23.964 | 44.653 | 80.614 | 158 | 6.87 | 1.79 |
| S | 1 | 2.062 | 22.224 | 44.855 | 80.756 | 166 | 7.11 | 1.87 |
| Ca | 1 | 2.703 | 15.513 | 41.256 | 78.816 | 81 | 2.33 | 0.59 |
| Ca | 1 | 2.756 | 16.703 | 41.537 | 78.958 | 90 | 2.60 | 0.66 |
| Se | 1 | 2.324 | 12.854 | 40.855 | 78.613 | 133 | 1.00 | 0.26 |
| Se | 1 | 2.173 | 12.531 | 40.937 | 78.664 | 140 | 1.04 | 0.27 |
| Se | 1 | 2.227 | 12.844 | 41.085 | 78.746 | 151 | 1.12 | 0.29 |
| Se | 1 | 2.237 | 12.559 | 40.834 | 78.606 | 132 | 0.99 | 0.25 |
| Se | 1 | 2.324 | 12.731 | 40.817 | 78.594 | 131 | 0.99 | 0.25 |
| Se | 1 | 2.335 | 12.257 | 40.738 | 78.554 | 126 | 0.95 | 0.24 |
| Se | 1 | 2.185 | 14.082 | 41.321 | 78.866 | 166 | 1.23 | 0.32 |
| Se | 1 | 2.184 | 13.170 | 41.153 | 78.783 | 155 | 1.15 | 0.30 |
| Hf | 1 | 2.474 | 11.913 | 40.473 | 78.418 | 245 | 0.37 | 0.09 |
| Hf | 1 | 2.480 | 12.261 | 40.577 | 78.472 | 261 | 0.39 | 0.10 |
| Hf | 1 | 2.474 | 11.940 | 40.532 | 78.449 | 254 | 0.38 | 0.10 |

### Limits

As a test, six supercells were drawn from the harmonic phonons' own distribution of displacements, with zero-point motion. This is the rms force that the harmonic constants miss in them, as a share of the whole, at the first of 100, 300 and 600 K where it passes 40%. The test's supercell is smaller than the phonons', and has harmonic constants of its own. A large share need not shift an element's mean frequency much.

| T (K) | All atoms of S6 | S | Ca | Se | Hf |
| --- | --- | --- | --- | --- | --- |
| 600 | 38% | 36% | 38% | 47% | 31% |

The motion is harmonic, so the peaks are symmetric. These values have no error bar of their own. For Se in S6 47% of the rms force isn't harmonic at 600 K, so that element's motion is rough from there. No separate long-range electric term is added to the phonons, so the splitting of longitudinal from transverse optical modes is missing at Γ and rough near it.

## Optical properties of Ca2Hf3Se8S24 in polymorph S6

It is one ordered structure, in space group P1.

#### Set-up

The cell has 37 atoms, and these vectors in Å, which fix the axes x, y and z and all fractional coordinates: a₁ = (8.6231, 0.0087, -0.0180); a₂ = (3.1262, 8.2793, -0.0339); a₃ = (1.2273, 4.1178, 13.1019). The ground state is that of r²SCAN+rVV10 in VASP, at 600 eV on a 2×2×2 mesh, with 248 valence electrons.

```
       N       E                     dE             d eps       ncg     rms          rms(c)
DAV:   1    -0.489713820479E+03   -0.48971E+03   -0.96700E+00  2968   0.952E+00    0.512E+01
DAV:   2    -0.489694789111E+03    0.19031E-01   -0.78804E-01  4336   0.397E+00    0.459E+01
DAV:   3    -0.490377515634E+03   -0.68273E+00   -0.40692E+00  3824   0.547E+00    0.102E+02
DAV:   4    -0.489634245099E+03    0.74327E+00   -0.26885E+00  3808   0.496E+00    0.484E+00
DAV:   5    -0.489667515002E+03   -0.33270E-01   -0.34000E-01  3672   0.151E+00    0.688E+00
DAV:   6    -0.489667405105E+03    0.10990E-03   -0.15162E-02  3944   0.516E-01    0.317E+00
DAV:   7    -0.489667103552E+03    0.30155E-03   -0.20700E-03  3848   0.132E-01    0.940E-01
DAV:   8    -0.489667072504E+03    0.31048E-04   -0.34715E-04  4136   0.562E-02    0.311E-01
DAV:   9    -0.489667072869E+03   -0.36442E-06   -0.22279E-05  2184   0.176E-02
   1 F= -.48966707E+03 E0= -.48966707E+03  d E =-.620698E-60
```

Its density was then held while many empty bands were found on other meshes. ε₂ is the sum of the squared dipoles of all the vertical transitions at each energy, integrated by tetrahedra, and ε₁ follows from it by the Kramers–Kronig relation. This treats electrons and holes as independent, so it has no excitons, no local fields and no transitions that need a phonon. These are the optical run's main settings.

```
ENCUT = 600
NBANDS = 387
ISMEAR = -5
SIGMA = 0.03
METAGGA = R2SCAN
LUSE_VDW = True
BPARAM = 11.95
CPARAM = 0.0093
ICHARG = 11
LOPTICS = True
OMEGAMAX = 120
NEDOS = 12001
CSHIFT = 1e-06
```

#### Convergence

On the 3×3×1 mesh VASP's real part begins with the static tensor:

```
  frequency dependent      REAL DIELECTRIC FUNCTION (independent particle, no local field effects) density-density
     E(ev)        X           Y           Z          XY          YZ          ZX
    0.000000    7.383906    7.061007    6.808738    0.423117    0.055790   -0.598284
```

On the 4×4×2 mesh VASP's real part begins with the static tensor:

```
  frequency dependent      REAL DIELECTRIC FUNCTION (independent particle, no local field effects) density-density
     E(ev)        X           Y           Z          XY          YZ          ZX
    0.000000    7.235609    6.913611    6.753357    0.416581    0.095949   -0.573984
```

| Mesh | Distinct points | Bands | Complete to (eV) | Least direct gap (eV) | ε₁(0) along x | Along y | Along z | Mean |
| --- | --- | --- | --- | --- | --- | --- | --- | --- |
| 3×3×1 | 5 | 400 | 21.74 | 1.549 | 7.384 | 7.061 | 6.809 | 7.085 |
| 4×4×2 | 20 | 400 | 21.63 | 1.524 | 7.236 | 6.914 | 6.753 | 6.968 |

A run is complete up to its top band's lowest level, measured from the valence top. VASP rounds the number of bands up to suit its processors, so two meshes can have unlike numbers. The finer mesh is the one used from here on. As a check, the static limit was also summed directly from the dipoles at the mesh's points, as ε = 1 + (8π e²/V) Σ w r²/ΔE, where r² is the squared dipole as a mean over x, y and z, with e² = 14.400 eV Å, V = 936.19 Å³ and w each point's weight with its spins. That gives 6.967, against 6.968 from VASP. Up to 19 eV, where both runs are complete, this sum is 6.866 on the coarser mesh and 6.899 on the finer. The table shows how this sum and the oscillator strengths build up with the transitions' energy.

| Up to (eV) | ε₁(0) so far | Electrons' worth of strength |
| --- | --- | --- |
| 2 | 1.187 | 0.42 |
| 3 | 1.983 | 3.95 |
| 4 | 3.003 | 12.48 |
| 5 | 3.846 | 23.95 |
| 6 | 4.469 | 36.76 |
| 7 | 5.052 | 53.38 |
| 8 | 5.512 | 70.92 |
| 9 | 5.910 | 90.41 |
| 10 | 6.209 | 108.68 |
| 12 | 6.568 | 137.58 |
| 14 | 6.755 | 158.73 |
| 16 | 6.844 | 172.18 |
| 18 | 6.886 | 180.24 |
| 20 | 6.908 | 185.74 |
| 22 | 6.921 | 189.42 |
| 24 | 6.927 | 191.64 |
| 26 | 6.931 | 193.24 |
| 28 | 6.942 | 198.77 |
| 30 | 6.946 | 201.21 |
| all | 6.967 | 220.41 |

A complete set of bands would give about the cell's 248 electrons, so 28 are missing, all in transitions above 21.63 eV. One electron's strength at the energy ΔE adds (4π e² ħ²/mV)/ΔE² = 1.47 eV²/ΔE² to the static permittivity. So the permittivity here is too low, by at most 28 × 1.47/21.63² = 0.09, and by less as far as those transitions lie higher.

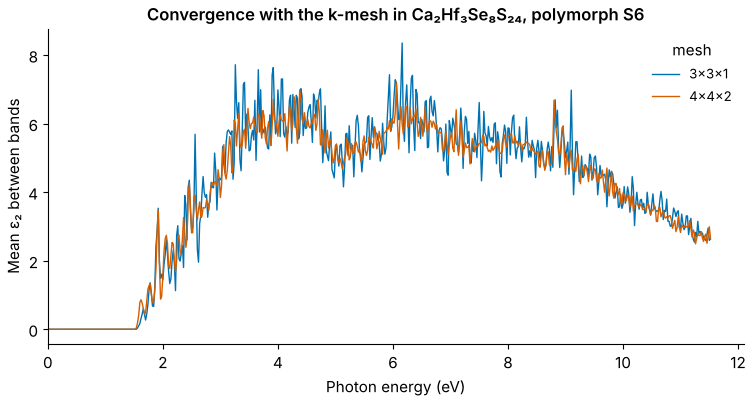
The mean ε₂ of transitions between bands on each k-mesh, as calculated, with no shift and no further smoothing.

#### The gap

The band edges were sought on the finer mesh and in a further run at the held density, at Γ and at the band edges' own points. These are VASP's levels in eV round the gap, where the edges and the least direct gap lie.

```
 k-point    20 :       0.5000    0.5000    0.5000
  band No.  band energies     occupation
    123       2.9629      2.00000
    124       3.2552      2.00000
    125       4.7830      0.00000
    126       4.8463      0.00000
 k-point     1 :       0.0000    0.0000    0.5000
  band No.  band energies     occupation
    123       3.0651      2.00000
    124       3.2413      2.00000
    125       4.7649      0.00000
    126       4.9446      0.00000
```

So r²SCAN+rVV10 has the valence top at (0.5, 0.5, 0.5) and the conduction bottom at (0, 0, 0.5), and its gap is 4.7649 − 3.2552 = 1.510 eV. The least direct gap is 1.524 eV, at (0, 0, 0.5).

A semilocal functional tends to make gaps too narrow, so the levels were calculated again in the hybrid HSE06. A gap needs fewer k-points than a spectrum does. It was run at 500 eV on a 2×2×2 mesh, with the band edges' own points added at no weight where the mesh lacks them. r²SCAN was run first with the same settings and no rVV10, to give the starting orbitals and a gap to compare with.

```
 k-point     8 :       0.5000    0.5000    0.5000
  band No.  band energies     occupation
    123       2.9765      2.00000
    124       3.2675      2.00000
    125       4.8087      0.00000
    126       4.8684      0.00000
 k-point     5 :       0.0000    0.0000    0.5000
  band No.  band energies     occupation
    123       3.0782      2.00000
    124       3.2536      2.00000
    125       4.7863      0.00000
    126       4.9692      0.00000
```

Its gap is 4.7863 − 3.2675 = 1.519 eV, and its least direct gap among these few points 1.533 eV. The hybrid then took these settings and cycles.

```
ENCUT = 500
NBANDS = 160
GGA = PE
LHFCALC = True
HFSCREEN = 0.20787
PRECFOCK = Fast
```

```
       N       E                     dE             d eps       ncg     rms          rms(c)
DAV:   1    -0.239268203422E+03   -0.23927E+03   -0.73152E+00  3440   0.921E+00    0.192E+02
DAV:   2    -0.239365602899E+03   -0.97399E-01   -0.57877E-01  4208   0.250E+00    0.183E+02
DAV:   3    -0.239356167053E+03    0.94358E-02   -0.36397E-02  4608   0.545E-01    0.148E+02
DAV:   4    -0.239352184639E+03    0.39824E-02   -0.14449E-02  4096   0.301E-01    0.117E+02
DAV:   5    -0.239351480746E+03    0.70389E-03   -0.48183E-03  4224   0.172E-01    0.914E+01
DAV:   6    -0.239351257788E+03    0.22296E-03   -0.98638E-04  2528   0.982E-02    0.691E+01
DAV:   7    -0.239351208556E+03    0.49232E-04   -0.59345E-04  1872   0.102E-01
   1 F= -.23935121E+03 E0= -.23935121E+03  d E =-.210843E-49
```

These are its levels at every point that was run.

```
 k-point     1 :       0.0000    0.0000    0.0000
  band No.  band energies     occupation
    123       2.7321      2.00000
    124       2.8790      2.00000
    125       5.1328      0.00000
    126       5.3218      0.00000
 k-point     2 :       0.5000    0.0000    0.0000
  band No.  band energies     occupation
    123       2.6797      2.00000
    124       2.8187      2.00000
    125       5.1414      0.00000
    126       5.2764      0.00000
 k-point     3 :       0.0000    0.5000    0.0000
  band No.  band energies     occupation
    123       2.6317      2.00000
    124       2.8163      2.00000
    125       5.1086      0.00000
    126       5.3290      0.00000
 k-point     4 :       0.5000    0.5000    0.0000
  band No.  band energies     occupation
    123       2.6261      2.00000
    124       2.8798      2.00000
    125       5.1467      0.00000
    126       5.2599      0.00000
 k-point     5 :       0.0000    0.0000    0.5000
  band No.  band energies     occupation
    123       2.7199      2.00000
    124       2.8848      2.00000
    125       5.1161      0.00000
    126       5.3010      0.00000
 k-point     6 :       0.5000    0.0000    0.5000
  band No.  band energies     occupation
    123       2.6727      2.00000
    124       2.8364      2.00000
    125       5.1203      0.00000
    126       5.3579      0.00000
 k-point     7 :       0.0000    0.5000    0.5000
  band No.  band energies     occupation
    123       2.6633      2.00000
    124       2.8065      2.00000
    125       5.1228      0.00000
    126       5.3039      0.00000
 k-point     8 :       0.5000    0.5000    0.5000
  band No.  band energies     occupation
    123       2.6085      2.00000
    124       2.9066      2.00000
    125       5.1363      0.00000
    126       5.1857      0.00000
 k-point     9 :       0.3333    0.3333    0.5000
  band No.  band energies     occupation
    123       2.6483      2.00000
    124       2.8952      2.00000
    125       5.1473      0.00000
    126       5.2014      0.00000
```

The valence top lies at (0.5, 0.5, 0.5) and the conduction bottom at (0, 0.5, 0), so the gap is 5.1086 − 2.9066 = 2.202 eV. Among these points the least direct gap is 2.230 eV, at (0.5, 0.5, 0.5). At the same settings the hybrid thus changes the gap by +0.683 eV. Those settings, with no rVV10, a lower cutoff and fewer points, take the gap from r²SCAN+rVV10's 1.510 to 1.519 eV, which no error bar here covers. Against the gap of the spectrum's own bands, HSE06's lies 2.2020 − 1.5097 = 0.6923 eV higher. Moving all their empty levels up by that puts their least direct gap at 1.524 + 0.692 = 2.22 eV.

For an error bar both were run again on a 2×2×1 mesh. First r²SCAN, then HSE06:

```
 k-point     5 :       0.3333    0.3333    0.5000
  band No.  band energies     occupation
    123       3.0144      2.00000
    124       3.2563      2.00000
    125       4.8378      0.00000
    126       4.8789      0.00000
 k-point     6 :       0.0000    0.0000    0.5000
  band No.  band energies     occupation
    123       3.0766      2.00000
    124       3.2525      2.00000
    125       4.7884      0.00000
    126       4.9710      0.00000
```

```
 k-point     5 :       0.3333    0.3333    0.5000
  band No.  band energies     occupation
    123       2.6477      2.00000
    124       2.8950      2.00000
    125       5.1484      0.00000
    126       5.2014      0.00000
 k-point     3 :       0.0000    0.5000    0.0000
  band No.  band energies     occupation
    123       2.6309      2.00000
    124       2.8151      2.00000
    125       5.1105      0.00000
    126       5.3306      0.00000
```

Here the gaps are 4.7884 − 3.2563 = 1.532 eV and 5.1105 − 2.8950 = 2.216 eV, so the hybrid's change is +0.683 eV. HSE06's gaps on the two meshes differ by |2.2020 − 2.2155| = 0.0135 eV.

Heavy atoms' orbitals make up part of the band edges, so r²SCAN was also run with spinors and spin–orbit coupling, self-consistently on a 2×2×1 mesh with the band edges' own points added. Without the coupling it gave edges that are already printed above. These are the edges with it, where each level holds one electron.

```
 k-point     5 :       0.3333    0.3333    0.5000
  band No.  band energies     occupation
    245       3.0018      1.00000
    246       3.0316      1.00000
    247       3.2487      1.00000
    248       3.2712      1.00000
    249       4.8302      0.00000
    250       4.8356      0.00000
    251       4.8762      0.00000
    252       4.8835      0.00000
 k-point     6 :       0.0000    0.0000    0.5000
  band No.  band energies     occupation
    245       3.0818      1.00000
    246       3.0818      1.00000
    247       3.2532      1.00000
    248       3.2532      1.00000
    249       4.7866      0.00000
    250       4.7866      0.00000
    251       4.9679      0.00000
    252       4.9679      0.00000
```

The gap goes from 4.7884 − 3.2563 = 1.532 eV to 4.7866 − 3.2712 = 1.515 eV, a change of -0.017 eV. Added to HSE06's gap, that gives 2.19 eV. The spectrum below leaves the coupling out.

#### Which transitions are allowed

A transition's oscillator strength along an axis is f = ΔE |r|² / (ħ²/2m), with r the dipole between its two states, read from VASP's file WAVEDER. It is added up over degenerate levels, for one spin. ħ²/2m is 3.810 eV Å². Here and below, physical constants are CODATA's. V1 is the highest filled band and C1 the lowest empty one. Here a transition counts as allowed if f reaches 0.05 along some axis, as forbidden if it stays under 0.001, and as weak in between. These are the lowest at the points of the further run, among those from at most the 11 highest filled bands to at most the 7 lowest empty ones, with r²SCAN+rVV10's own energies.

At (0, 0, 0.5):

| ΔE (eV) | From | To | r² along x, y, z (Å²) | f along x | f along y | f along z | Kind |
| --- | --- | --- | --- | --- | --- | --- | --- |
| 1.524 | V1 (Se p 45% and S p 43%) | C1 (S p 61% and S s 12%) | 0.0804, 0.0374, 0.0849 | 0.0322 | 0.0150 | 0.0340 | weak |
| 1.700 | V2 (Se p 59% and S p 34%) | C1 (S p 61% and S s 12%) | 0.2158, 0.0028, 0.0622 | 0.0963 | 0.0012 | 0.0277 | allowed |
| 1.703 | V1 (Se p 45% and S p 43%) | C2 (S p 47%, Hf d 22% and Se p 16%) | 0.0823, 0.0175, 0.0909 | 0.0368 | 0.0078 | 0.0406 | weak |
| 1.794 | V1 (Se p 45% and S p 43%) | C3 (Se p 45% and S p 30%) | 0.0257, 0.0665, 0.0000 | 0.0121 | 0.0313 | 0.0000 | weak |
| 1.870 | V3 (S p 60% and Se p 29%) | C1 (S p 61% and S s 12%) | 0.1362, 0.1711, 0.0666 | 0.0669 | 0.0840 | 0.0327 | allowed |
| 1.877 | V1 (Se p 45% and S p 43%) | C4 (Se p 45% and S p 35%) | 0.0082, 0.1011, 0.0069 | 0.0040 | 0.0498 | 0.0034 | weak |
| 1.880 | V2 (Se p 59% and S p 34%) | C2 (S p 47%, Hf d 22% and Se p 16%) | 0.0071, 0.0275, 0.0038 | 0.0035 | 0.0136 | 0.0019 | weak |
| 1.970 | V2 (Se p 59% and S p 34%) | C3 (Se p 45% and S p 30%) | 0.1544, 0.2950, 0.0638 | 0.0798 | 0.1526 | 0.0330 | allowed |
| 1.982 | V4 (S p 56% and Se p 32%) | C1 (S p 61% and S s 12%) | 0.0152, 0.1099, 0.1455 | 0.0079 | 0.0572 | 0.0757 | allowed |
| 2.050 | V3 (S p 60% and Se p 29%) | C2 (S p 47%, Hf d 22% and Se p 16%) | 0.3012, 0.0006, 0.0032 | 0.1620 | 0.0003 | 0.0017 | allowed |
| 2.054 | V2 (Se p 59% and S p 34%) | C4 (Se p 45% and S p 35%) | 0.1466, 0.0782, 0.0315 | 0.0790 | 0.0422 | 0.0170 | allowed |
| 2.067 | V1 (Se p 45% and S p 43%) | C5 (S p 52%, Hf d 18% and Se p 13%) | 0.0101, 0.0021, 0.0132 | 0.0055 | 0.0012 | 0.0072 | weak |

At (0.333, 0.333, 0.5):

| ΔE (eV) | From | To | r² along x, y, z (Å²) | f along x | f along y | f along z | Kind |
| --- | --- | --- | --- | --- | --- | --- | --- |
| 1.568 | V1 (Se p 64% and S p 28%) | C1 (S p 54%, Se p 17% and S s 11%) | 0.0500, 0.0344, 0.1810 | 0.0206 | 0.0141 | 0.0745 | allowed |
| 1.607 | V1 (Se p 64% and S p 28%) | C2 (S p 51%, Hf d 19%, S s 11% and Se p 10%) | 0.0190, 0.0005, 0.3433 | 0.0080 | 0.0002 | 0.1448 | allowed |
| 1.812 | V2 (S p 46% and Se p 43%) | C1 (S p 54%, Se p 17% and S s 11%) | 0.0063, 0.0052, 0.1926 | 0.0030 | 0.0025 | 0.0916 | allowed |
| 1.824 | V1 (Se p 64% and S p 28%) | C3 (S p 42% and Se p 34%) | 0.0754, 0.0150, 0.0562 | 0.0361 | 0.0072 | 0.0269 | weak |
| 1.851 | V2 (S p 46% and Se p 43%) | C2 (S p 51%, Hf d 19%, S s 11% and Se p 10%) | 0.0821, 0.0045, 0.0017 | 0.0399 | 0.0022 | 0.0008 | weak |
| 1.870 | V1 (Se p 64% and S p 28%) | C4 (S p 42%, Se p 25% and Hf d 14%) | 0.0628, 0.1014, 0.0496 | 0.0308 | 0.0498 | 0.0244 | weak |
| 1.934 | V3 (S p 46% and Se p 43%) | C1 (S p 54%, Se p 17% and S s 11%) | 0.0079, 0.0448, 0.0160 | 0.0040 | 0.0227 | 0.0081 | weak |
| 1.973 | V3 (S p 46% and Se p 43%) | C2 (S p 51%, Hf d 19%, S s 11% and Se p 10%) | 0.0191, 0.0062, 0.0264 | 0.0099 | 0.0032 | 0.0137 | weak |
| 2.003 | V1 (Se p 64% and S p 28%) | C5 (S p 38%, Se p 29% and Hf d 15%) | 0.0205, 0.0128, 0.0280 | 0.0107 | 0.0067 | 0.0147 | weak |
| 2.042 | V4 (Se p 52% and S p 36%) | C1 (S p 54%, Se p 17% and S s 11%) | 0.0262, 0.0340, 0.0364 | 0.0140 | 0.0182 | 0.0195 | weak |
| 2.068 | V2 (S p 46% and Se p 43%) | C3 (S p 42% and Se p 34%) | 0.0578, 0.0294, 0.0341 | 0.0314 | 0.0160 | 0.0185 | weak |
| 2.078 | V1 (Se p 64% and S p 28%) | C6 (S p 38%, Se p 35% and Hf d 10%) | 0.0008, 0.0027, 0.0016 | 0.0004 | 0.0015 | 0.0009 | weak |

At Γ:

| ΔE (eV) | From | To | r² along x, y, z (Å²) | f along x | f along y | f along z | Kind |
| --- | --- | --- | --- | --- | --- | --- | --- |
| 1.549 | V1 (Se p 45% and S p 43%) | C1 (S p 62%, S s 12% and Hf d 10%) | 0.0108, 0.1102, 0.0149 | 0.0044 | 0.0448 | 0.0060 | weak |
| 1.707 | V2 (Se p 58% and S p 34%) | C1 (S p 62%, S s 12% and Hf d 10%) | 0.0350, 0.0000, 0.0165 | 0.0157 | 0.0000 | 0.0074 | weak |
| 1.729 | V1 (Se p 45% and S p 43%) | C2 (S p 46%, Se p 19% and Hf d 19%) | 0.1616, 0.0086, 0.0193 | 0.0734 | 0.0039 | 0.0088 | allowed |
| 1.804 | V1 (Se p 45% and S p 43%) | C3 (Se p 50% and S p 26%) | 0.0124, 0.1382, 0.0052 | 0.0059 | 0.0654 | 0.0025 | allowed |
| 1.859 | V3 (S p 67% and Se p 22%) | C1 (S p 62%, S s 12% and Hf d 10%) | 0.1303, 0.0004, 0.0670 | 0.0636 | 0.0002 | 0.0327 | allowed |
| 1.877 | V1 (Se p 45% and S p 43%) | C4 (S p 37% and Se p 37%) | 0.0002, 0.0819, 0.0090 | 0.0001 | 0.0404 | 0.0044 | weak |
| 1.888 | V2 (Se p 58% and S p 34%) | C2 (S p 46%, Se p 19% and Hf d 19%) | 0.0705, 0.0010, 0.0117 | 0.0349 | 0.0005 | 0.0058 | weak |
| 1.962 | V2 (Se p 58% and S p 34%) | C3 (Se p 50% and S p 26%) | 0.1827, 0.3421, 0.0781 | 0.0941 | 0.1762 | 0.0402 | allowed |
| 2.005 | V4 (S p 44% and Se p 44%) | C1 (S p 62%, S s 12% and Hf d 10%) | 0.0575, 0.0362, 0.1195 | 0.0302 | 0.0191 | 0.0629 | allowed |
| 2.036 | V2 (Se p 58% and S p 34%) | C4 (S p 37% and Se p 37%) | 0.0676, 0.0250, 0.1446 | 0.0361 | 0.0134 | 0.0772 | allowed |
| 2.040 | V3 (S p 67% and Se p 22%) | C2 (S p 46%, Se p 19% and Hf d 19%) | 0.2828, 0.0375, 0.0194 | 0.1514 | 0.0201 | 0.0104 | allowed |
| 2.099 | V1 (Se p 45% and S p 43%) | C5 (S p 59%, Hf d 16% and S s 12%) | 0.0052, 0.0003, 0.0053 | 0.0029 | 0.0001 | 0.0029 | weak |

The lowest transition, at (0, 0, 0.5), goes from Se p 45% and S p 43% to S p 61% and S s 12%. It is weak, with f = 0.034 along z. The lowest allowed one at the points listed lies 0.044 eV higher, at (0.333, 0.333, 0.5).

#### The spectrum

These are rows of VASP's imaginary part, every 0.1 eV and then every 0.5, on the 4×4×2 mesh, from just under the gap, before any shift.

```
  frequency dependent IMAGINARY DIELECTRIC FUNCTION (independent particle, no local field effects) density-density
     E(ev)      X         Y         Z        XY        YZ        ZX
    1.300000    0.000000    0.000000    0.000000    0.000000    0.000000    0.000000
    1.400000    0.000000    0.000000    0.000000    0.000000    0.000000    0.000000
    1.500000    0.000000    0.000000    0.000000    0.000000    0.000000    0.000000
    1.600000    0.596837    0.431065    1.386166    0.049763    0.039098    0.412523
    1.700000    0.401177    0.138574    0.772744    0.134533   -0.004054    0.081827
    1.800000    1.281810    0.368215    1.301017    0.394518   -0.014315   -0.087191
    1.900000    4.746745    1.390767    2.165457    1.370705   -0.135030   -1.394579
    2.000000    1.888336    1.380276    1.332516    0.565100    0.214982   -0.319361
    2.100000    2.478531    1.291402    1.693100    0.612250    0.198684   -0.590107
    2.200000    1.950097    2.090504    1.908289    0.692533    0.311353   -0.551734
    2.300000    2.199284    2.672062    1.851428    0.698524    0.250753   -0.569116
    2.400000    2.868762    2.335929    1.798621    1.168186   -0.183450   -0.629438
    2.500000    3.015245    2.772113    2.612996    1.251686   -0.142524   -0.760539
    2.600000    3.962809    2.421140    2.950676    0.639554    0.085163   -0.812574
    2.700000    4.450775    2.777807    3.459177    1.077174    0.156720   -1.178592
    2.800000    4.130849    2.650783    3.378823    0.762220    0.123299   -1.064201
    2.900000    4.763827    3.941021    4.404447    1.246208    0.059888   -0.899111
    3.000000    3.951343    3.654495    3.662410    0.607430    0.397345   -0.618686
    3.100000    4.548844    4.880421    3.637690    0.611508    0.488897   -0.410551
    3.200000    4.954555    4.211706    4.182094    1.112035   -0.149757   -0.599872
    3.300000    6.685828    5.757138    4.875038    1.249749    0.069452   -0.735791
    3.400000    6.541893    5.719407    5.190977    1.053981    0.147696   -1.045635
    3.500000    6.357601    6.502876    5.067406    0.861681    0.259440   -1.309038
    3.600000    5.733409    6.576162    5.344946    0.374294    0.178549   -1.037495
    3.700000    5.834730    6.552945    5.254897    0.398039    0.195989   -0.519853
    3.800000    5.460184    5.681608    4.840668    0.277131    0.426808   -0.723776
    3.900000    6.082729    6.201205    5.154926    0.165819    0.040862   -1.211125
    4.000000    6.098959    6.086275    4.453780    0.090273    0.224998   -0.372540
    4.100000    6.053932    6.196411    5.994009    0.035402    0.849076   -0.576765
    4.200000    6.525149    6.998571    6.301253   -0.459051    1.006600   -0.779006
    4.300000    6.858083    7.032402    6.259631   -0.409740    1.000379   -1.011743
    4.400000    6.861350    7.079703    6.320493    0.018431    0.277831   -0.969578
    4.500000    6.491307    5.795891    5.280445   -0.218046   -0.366402   -1.143290
    4.600000    6.054878    6.033180    5.939842    0.347832   -0.005611   -1.172560
    4.700000    6.987374    7.649368    5.941134    0.450693   -0.145195   -1.658329
    4.800000    5.409414    5.995072    5.229828    0.288499   -0.421631   -1.061463
    4.900000    5.334879    6.110347    5.029200    0.001407    0.145752   -0.891642
    5.000000    5.253183    5.571849    5.404603   -0.142885    0.254200   -0.533648
    5.100000    4.537671    4.831021    5.430691   -0.232214   -0.227160   -0.391619
    5.200000    5.011034    5.192801    6.568409   -0.260582    0.328679   -0.473702
    5.300000    4.912234    4.829482    5.545687   -0.121759    0.036108   -0.497741
    5.400000    4.843560    4.683322    5.930990    0.117976    0.118628   -0.861237
    5.500000    5.585517    5.178822    6.347182   -0.096876    0.343360   -0.465127
    5.600000    5.297750    5.831304    5.400854    0.142475   -0.430628   -0.377914
    5.700000    5.876051    5.477544    5.917923    0.166783   -0.560007   -0.578598
    5.800000    5.576948    5.656121    5.046471   -0.093627   -0.443569   -0.533729
    5.900000    6.318836    6.213400    5.326445   -0.082096   -0.727889   -0.431767
    6.000000    6.040048    5.938383    6.021182   -0.039439   -0.229352   -0.528635
    6.100000    5.508755    4.831528    5.091001   -0.250788   -0.073889   -0.280053
    6.200000    6.046692    5.922893    5.905667   -0.404885   -0.151057   -0.448750
    6.300000    6.320459    6.965893    6.611591   -0.671883   -0.090884   -0.032537
    6.400000    6.924624    6.865226    5.934088   -0.237074   -0.025261   -0.105369
    6.500000    5.921559    6.854513    5.463905   -0.398168   -0.091485   -0.185893
    6.600000    5.675392    5.912562    5.658693   -0.666994   -0.042485   -0.301946
    6.700000    6.200163    6.317556    5.844248   -0.768408   -0.338881   -0.012815
    6.800000    5.771348    5.800754    5.642629   -0.518179    0.078786   -0.013378
    6.900000    5.284826    5.654767    5.124415   -0.235394   -0.047977   -0.101709
    7.000000    5.268319    5.983233    5.562726   -0.421043   -0.103021   -0.373459
    7.100000    5.875982    7.655218    6.227334   -0.657314   -0.549019   -0.457691
    7.200000    6.008663    5.798506    5.656304    0.098989   -0.277450   -0.329214
    7.300000    5.036867    5.489571    5.250093   -0.154841   -0.002992   -0.332724
    7.400000    5.546609    5.413124    5.463231   -0.002500   -0.200208   -0.264483
    7.500000    5.576376    5.463603    5.402345    0.304412   -0.094760   -0.228317
    7.600000    4.930864    5.312755    5.587811    0.305814    0.355441   -0.326521
    7.700000    4.900865    5.439049    4.898746    0.172723    0.297385   -0.124003
    7.800000    5.138456    5.209146    5.243771    0.180200    0.280823   -0.150705
    7.900000    5.053041    5.527866    4.762249    0.091571    0.409767   -0.195317
    8.000000    5.525994    6.364689    5.143740   -0.019842    0.165593   -0.052468
    8.100000    5.343823    5.925767    4.840460    0.021286   -0.057223    0.095306
    8.200000    5.578933    5.962856    4.840293   -0.075126    0.631044    0.073730
    8.300000    5.806880    5.592048    4.821001   -0.265890    0.292613    0.040696
    8.400000    5.128570    5.370447    4.838513    0.051918    0.465937   -0.171988
    8.500000    5.017377    5.493764    5.037009    0.129446    0.760757    0.061492
    8.600000    5.391387    5.145429    5.163111    0.150034    0.367607    0.134354
    8.700000    5.453636    5.420795    4.819288    0.049980    0.528930    0.332736
    8.800000    6.465733    5.306149    8.714963   -0.020949    0.548721   -1.927930
    8.900000    5.107719    5.444429    4.745232    0.067990    0.496861    0.241460
    9.000000    4.309181    4.556438    4.204663   -0.247830    0.468379    0.174251
    9.100000    5.107609    5.313520    5.473678   -0.011323    0.266039    0.397547
    9.200000    4.629203    5.332825    4.899269    0.077837    0.134603    0.207444
    9.300000    4.659025    5.228931    4.697840   -0.116404    0.172847   -0.162789
    9.400000    4.446915    4.285625    4.058434    0.068085    0.086906    0.182175
    9.500000    4.469216    4.944661    4.800199   -0.183664    0.189359    0.089837
    9.600000    4.043042    4.766615    4.314082    0.068163    0.423228    0.256130
    9.700000    4.207454    4.513717    4.311184   -0.067863    0.174183    0.125803
    9.800000    4.417347    4.915825    4.835590   -0.035464    0.331425    0.251586
    9.900000    3.736218    4.007559    4.248384   -0.059654    0.319392    0.109244
   10.000000    3.846835    3.932903    4.358103   -0.121710    0.284357    0.358726
   10.100000    3.728288    3.864991    3.909863   -0.040755    0.232370    0.225165
   10.200000    3.477800    3.782939    3.533378    0.007922    0.315947    0.335240
   10.300000    3.520845    3.857626    3.507027   -0.131904    0.141106    0.369311
   10.400000    3.422837    3.546954    3.349854   -0.156059    0.060601    0.110298
   10.500000    3.382442    3.552930    3.583484    0.023333    0.161157    0.274639
   10.600000    2.903560    3.205084    3.176715   -0.204149    0.016178    0.277212
   10.700000    3.366724    3.602000    3.476994   -0.146404    0.171421    0.255437
   10.800000    3.165544    3.433777    3.384430   -0.023072    0.011262    0.301592
   10.900000    3.073953    3.431035    3.136807   -0.080455    0.186149    0.217556
   11.000000    2.693355    3.090031    2.649094   -0.141769    0.044756    0.219967
   11.100000    2.777013    3.244431    2.929560   -0.210168    0.002593    0.340738
   11.200000    2.445734    2.778784    2.690533   -0.140135   -0.132047    0.207771
   11.300000    2.791030    2.928015    2.756892   -0.054191   -0.103370    0.207536
   11.400000    2.447743    2.584843    2.608699   -0.019818   -0.101419    0.159884
   11.500000    3.085400    3.078946    2.952680   -0.183733    0.000756    0.147289
   12.000000    2.295826    2.275757    2.285423   -0.143324   -0.104843    0.184303
   12.500000    2.159577    1.903387    2.089292   -0.092113   -0.160269    0.107755
   13.000000    1.998330    1.843333    1.983094   -0.108292   -0.115911    0.182269
   13.500000    1.777544    1.504538    1.797525   -0.008633   -0.052073    0.213187
   14.000000    1.516475    1.387299    1.616831   -0.076856   -0.048455    0.072819
   14.500000    1.254109    1.157843    1.370400    0.014247   -0.059455    0.069415
   15.000000    0.967931    0.969348    1.080427   -0.009357   -0.053318    0.093438
   15.500000    0.881921    0.800121    0.968781   -0.023117   -0.031727    0.060393
   16.000000    0.674131    0.637200    0.819149    0.014014    0.000205    0.027331
   16.500000    0.598277    0.557530    0.664367   -0.004913   -0.023650    0.047585
   17.000000    0.565548    0.486957    0.591943    0.005823   -0.024060    0.057145
   17.500000    0.475872    0.447251    0.528066   -0.000634   -0.010142    0.016688
   18.000000    0.415743    0.378025    0.405674   -0.021340   -0.016918    0.012017
   18.500000    0.387998    0.350514    0.394834   -0.001045   -0.023122    0.007745
   19.000000    0.346401    0.324252    0.346127    0.000122   -0.020371    0.012522
   19.500000    0.284403    0.283014    0.294403    0.001446   -0.004828    0.012255
   20.000000    0.243539    0.249463    0.276730    0.005252   -0.007319    0.012276
   20.500000    0.223379    0.218633    0.239997    0.005575   -0.002626    0.005083
   21.000000    0.199532    0.198702    0.215276    0.000575   -0.005437    0.005471
   21.500000    0.173072    0.177724    0.179668    0.002010   -0.003342    0.005311
```

Every transition under 30 eV was moved up by the 0.692 eV that brings the gap to HSE06's, with its dipole kept, and ε₁ was found again. That takes the mean static permittivity from 6.97 to 6.21, with principal values from 5.60 to 6.81.

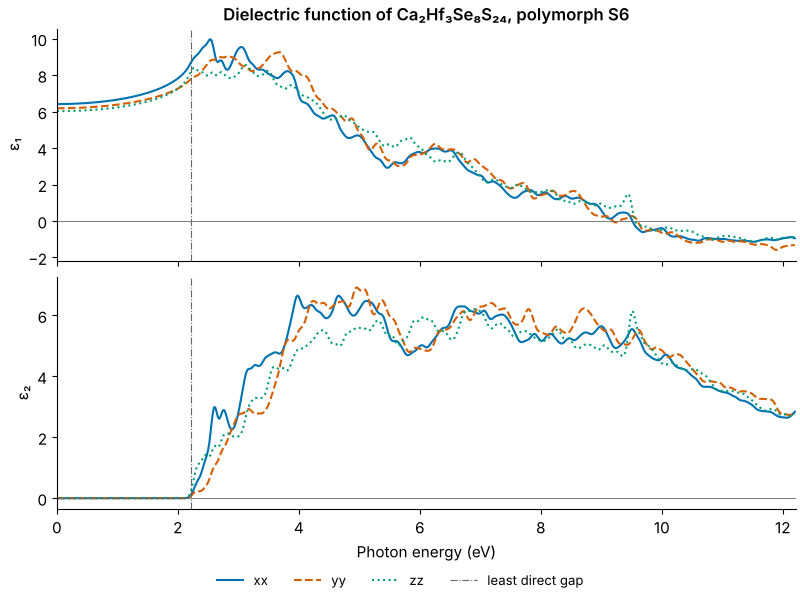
The real (top) and imaginary (bottom) diagonal parts of the dielectric tensor from independent transitions in r²SCAN+rVV10, moved up by 0.69 eV to HSE06's gap, smoothed by 0.05 eV.

The table gives the tensor that results, in the axes above, each value as a mean over 0.02 eV. The complex index is n + ik = √ε, the absorption coefficient is α = 4πk/λ, and the reflectance face on is |(√ε − 1)/(√ε + 1)|². In the table n, k and α are those of the mean of the tensor's diagonal, and R is the mean over its three principal polarisations.

| Energy (eV) | ε₁ xx | ε₁ yy | ε₁ zz | ε₁ xy | ε₁ xz | ε₁ yz | ε₂ xx | ε₂ yy | ε₂ zz | ε₂ xy | ε₂ xz | ε₂ yz | n | k | α (1/µm) | R (%) |
| --- | --- | --- | --- | --- | --- | --- | --- | --- | --- | --- | --- | --- | --- | --- | --- | --- |
| 0.0 | 6.41 | 6.18 | 6.03 | 0.32 | -0.47 | 0.08 | 0.00 | 0.00 | 0.00 | 0.00 | 0.00 | 0.00 | 2.491 | 0.000 | 0.00 | 18.2 |
| 0.5 | 6.47 | 6.23 | 6.08 | 0.33 | -0.48 | 0.08 | 0.00 | 0.00 | 0.00 | 0.00 | 0.00 | 0.00 | 2.502 | 0.000 | 0.00 | 18.3 |
| 1.0 | 6.66 | 6.38 | 6.23 | 0.36 | -0.50 | 0.09 | 0.00 | 0.00 | 0.00 | 0.00 | 0.00 | 0.00 | 2.535 | 0.000 | 0.00 | 18.8 |
| 1.3 | 6.85 | 6.54 | 6.40 | 0.39 | -0.53 | 0.09 | 0.00 | 0.00 | 0.00 | 0.00 | 0.00 | 0.00 | 2.568 | 0.000 | 0.00 | 19.3 |
| 1.4 | 6.93 | 6.61 | 6.47 | 0.41 | -0.55 | 0.09 | 0.00 | 0.00 | 0.00 | 0.00 | 0.00 | 0.00 | 2.583 | 0.000 | 0.00 | 19.5 |
| 1.5 | 7.03 | 6.68 | 6.56 | 0.42 | -0.56 | 0.09 | 0.00 | 0.00 | 0.00 | 0.00 | 0.00 | 0.00 | 2.599 | 0.000 | 0.00 | 19.7 |
| 1.6 | 7.14 | 6.77 | 6.65 | 0.44 | -0.58 | 0.10 | 0.00 | 0.00 | 0.00 | 0.00 | 0.00 | 0.00 | 2.618 | 0.000 | 0.00 | 19.9 |
| 1.7 | 7.27 | 6.86 | 6.76 | 0.47 | -0.60 | 0.10 | 0.00 | 0.00 | 0.00 | 0.00 | 0.00 | 0.00 | 2.639 | 0.000 | 0.00 | 20.2 |
| 1.8 | 7.41 | 6.97 | 6.89 | 0.50 | -0.62 | 0.10 | 0.00 | 0.00 | 0.00 | 0.00 | 0.00 | 0.00 | 2.663 | 0.000 | 0.00 | 20.5 |
| 1.9 | 7.59 | 7.10 | 7.05 | 0.53 | -0.65 | 0.11 | 0.00 | 0.00 | 0.00 | 0.00 | 0.00 | 0.00 | 2.692 | 0.000 | 0.00 | 20.9 |
| 2.0 | 7.81 | 7.26 | 7.25 | 0.58 | -0.68 | 0.11 | 0.00 | 0.00 | 0.00 | 0.00 | 0.00 | 0.00 | 2.728 | 0.000 | 0.00 | 21.4 |
| 2.1 | 8.10 | 7.45 | 7.53 | 0.64 | -0.71 | 0.12 | 0.00 | 0.00 | 0.00 | 0.00 | 0.00 | 0.00 | 2.773 | 0.000 | 0.00 | 22.0 |
| 2.2 | 8.54 | 7.73 | 8.04 | 0.73 | -0.72 | 0.12 | 0.00 | 0.00 | 0.00 | 0.00 | 0.00 | 0.00 | 2.846 | 0.000 | 0.00 | 22.9 |
| 2.3 | 9.16 | 7.90 | 8.52 | 0.96 | -1.09 | 0.12 | 0.66 | 0.38 | 1.40 | 0.10 | 0.25 | 0.04 | 2.923 | 0.139 | 3.24 | 24.0 |
| 2.4 | 9.72 | 8.29 | 8.42 | 1.05 | -0.99 | 0.11 | 0.64 | 0.19 | 0.99 | 0.17 | 0.09 | -0.03 | 2.970 | 0.102 | 2.48 | 24.5 |
| 2.5 | 9.42 | 8.62 | 7.47 | 1.04 | -1.31 | 0.19 | 1.20 | 0.41 | 1.18 | 0.42 | -0.07 | -0.03 | 2.920 | 0.159 | 4.04 | 23.9 |
| 2.6 | 9.57 | 8.84 | 8.45 | 0.61 | -1.50 | 0.40 | 5.12 | 1.50 | 2.66 | 1.28 | -1.73 | -0.06 | 3.035 | 0.509 | 13.41 | 26.5 |
| 2.7 | 9.75 | 9.33 | 8.77 | 0.95 | -1.07 | 0.31 | 2.26 | 1.56 | 1.65 | 0.65 | -0.39 | 0.28 | 3.061 | 0.298 | 8.16 | 26.0 |
| 2.8 | 7.82 | 9.03 | 7.81 | 0.55 | -0.92 | 0.16 | 2.39 | 1.35 | 1.71 | 0.57 | -0.61 | 0.22 | 2.884 | 0.315 | 8.94 | 23.9 |
| 2.9 | 8.59 | 8.68 | 7.50 | 0.44 | -0.70 | -0.01 | 1.87 | 2.02 | 1.74 | 0.64 | -0.47 | 0.30 | 2.892 | 0.324 | 9.53 | 24.1 |
| 3.0 | 9.45 | 8.54 | 7.82 | 1.10 | -0.96 | -0.22 | 2.31 | 2.63 | 1.80 | 0.71 | -0.59 | 0.24 | 2.957 | 0.380 | 11.55 | 25.0 |
| 3.1 | 9.79 | 8.50 | 8.76 | 0.91 | -1.12 | -0.10 | 3.13 | 2.40 | 1.93 | 1.24 | -0.71 | -0.15 | 3.031 | 0.410 | 12.90 | 26.0 |
| 3.2 | 8.68 | 8.09 | 8.19 | -0.01 | -0.41 | 0.29 | 3.15 | 2.69 | 2.61 | 1.25 | -0.69 | -0.11 | 2.924 | 0.481 | 15.61 | 25.3 |
| 3.3 | 8.32 | 8.59 | 7.79 | 0.14 | -0.57 | 0.05 | 4.18 | 2.69 | 3.05 | 0.83 | -0.88 | 0.09 | 2.925 | 0.566 | 18.92 | 25.6 |
| 3.4 | 8.50 | 8.58 | 7.91 | -0.01 | -0.55 | 0.20 | 4.50 | 2.75 | 3.39 | 1.07 | -1.17 | 0.10 | 2.949 | 0.602 | 20.73 | 26.2 |
| 3.5 | 8.13 | 9.01 | 8.59 | -0.10 | -0.10 | 0.30 | 4.46 | 2.81 | 3.71 | 0.84 | -1.05 | 0.08 | 2.992 | 0.612 | 21.71 | 26.8 |
| 3.6 | 7.93 | 9.18 | 7.47 | -0.13 | -0.13 | 0.16 | 4.74 | 3.83 | 4.33 | 1.19 | -0.88 | 0.06 | 2.954 | 0.728 | 26.57 | 27.0 |
| 3.7 | 7.96 | 9.43 | 7.61 | -0.31 | 0.00 | 0.31 | 4.10 | 3.88 | 3.94 | 0.59 | -0.58 | 0.43 | 2.964 | 0.670 | 25.14 | 26.7 |
| 3.8 | 8.44 | 8.73 | 7.25 | 0.15 | -0.45 | -0.07 | 4.80 | 4.93 | 3.70 | 0.75 | -0.40 | 0.49 | 2.952 | 0.759 | 29.21 | 27.0 |
| 3.9 | 8.12 | 8.06 | 7.59 | -0.42 | -0.94 | -0.35 | 5.15 | 4.39 | 4.30 | 1.01 | -0.70 | -0.15 | 2.923 | 0.789 | 31.19 | 27.0 |
| 4.0 | 6.82 | 8.23 | 7.25 | -0.13 | -0.31 | 0.05 | 7.04 | 5.82 | 5.13 | 1.58 | -0.98 | -0.08 | 2.914 | 1.029 | 41.72 | 28.9 |
| 4.1 | 6.57 | 7.99 | 6.82 | -0.85 | -0.55 | 0.26 | 6.49 | 5.74 | 5.14 | 1.12 | -1.19 | 0.17 | 2.856 | 1.014 | 42.13 | 28.3 |
| 4.2 | 6.17 | 7.24 | 6.39 | -1.07 | 0.02 | 0.08 | 6.41 | 6.48 | 4.99 | 0.80 | -1.27 | 0.21 | 2.783 | 1.071 | 45.58 | 28.2 |
| 4.3 | 5.69 | 6.50 | 6.45 | -1.13 | -0.06 | 0.37 | 5.78 | 6.43 | 5.45 | 0.36 | -1.03 | 0.16 | 2.718 | 1.083 | 47.22 | 27.7 |
| 4.4 | 5.31 | 6.45 | 6.09 | -0.79 | 0.05 | 0.12 | 5.58 | 6.39 | 5.24 | 0.32 | -0.53 | 0.22 | 2.666 | 1.076 | 47.98 | 27.0 |
| 4.5 | 5.97 | 6.30 | 5.59 | -0.47 | -0.19 | 0.20 | 5.81 | 5.93 | 5.01 | 0.48 | -0.78 | 0.44 | 2.657 | 1.051 | 47.92 | 26.6 |
| 4.6 | 6.36 | 6.29 | 5.89 | -0.72 | 0.11 | 0.33 | 6.61 | 6.71 | 5.39 | 0.29 | -1.31 | 0.15 | 2.735 | 1.140 | 53.17 | 28.3 |
| 4.7 | 4.94 | 6.06 | 5.87 | -0.77 | 0.21 | 0.33 | 6.26 | 6.42 | 4.70 | 0.08 | -0.42 | 0.28 | 2.617 | 1.106 | 52.70 | 27.0 |
| 4.8 | 4.53 | 5.39 | 5.55 | -1.07 | 0.06 | 0.15 | 6.24 | 6.35 | 5.85 | 0.07 | -0.60 | 0.80 | 2.567 | 1.197 | 58.24 | 27.7 |
| 4.9 | 4.43 | 5.93 | 5.29 | -0.60 | -0.34 | 0.14 | 6.26 | 7.14 | 5.95 | -0.35 | -0.81 | 1.01 | 2.599 | 1.240 | 61.61 | 28.1 |
| 5.0 | 4.36 | 4.24 | 4.67 | -0.23 | 0.17 | -0.94 | 6.49 | 6.66 | 5.86 | -0.48 | -0.95 | 0.92 | 2.465 | 1.285 | 65.12 | 28.0 |
| 5.1 | 4.08 | 3.99 | 4.46 | -0.06 | -0.10 | -0.82 | 6.72 | 6.89 | 5.85 | 0.09 | -0.82 | 0.28 | 2.438 | 1.330 | 68.76 | 28.3 |
| 5.2 | 3.92 | 3.66 | 5.07 | 0.15 | -0.08 | -0.77 | 6.62 | 5.84 | 5.56 | -0.07 | -1.11 | -0.45 | 2.404 | 1.249 | 65.85 | 26.8 |
| 5.3 | 3.44 | 4.52 | 4.66 | -0.19 | 0.00 | -0.37 | 6.06 | 6.25 | 6.02 | 0.35 | -1.15 | -0.13 | 2.410 | 1.267 | 68.07 | 27.1 |
| 5.4 | 3.08 | 3.50 | 3.96 | -0.29 | 0.44 | -0.16 | 6.71 | 7.23 | 5.78 | 0.59 | -1.61 | -0.16 | 2.342 | 1.404 | 76.83 | 28.6 |
| 5.5 | 2.77 | 3.08 | 4.42 | -0.82 | 0.64 | 0.25 | 5.21 | 5.73 | 5.23 | 0.22 | -0.98 | -0.31 | 2.214 | 1.216 | 67.81 | 25.5 |
| 5.6 | 3.42 | 2.94 | 3.97 | -0.52 | 0.71 | -0.14 | 5.39 | 6.08 | 5.02 | 0.00 | -0.84 | 0.19 | 2.228 | 1.234 | 70.02 | 25.8 |
| 5.7 | 3.22 | 3.03 | 4.63 | -0.71 | 0.56 | -0.08 | 5.22 | 5.44 | 5.48 | -0.18 | -0.56 | 0.26 | 2.249 | 1.196 | 69.10 | 25.3 |
| 5.8 | 3.50 | 3.13 | 4.43 | -0.33 | 0.63 | -0.19 | 4.49 | 4.61 | 5.27 | -0.22 | -0.29 | -0.17 | 2.206 | 1.086 | 63.84 | 23.1 |
| 5.9 | 3.64 | 3.58 | 4.29 | -0.25 | 0.11 | 0.03 | 4.97 | 5.16 | 6.45 | -0.27 | -0.52 | 0.31 | 2.299 | 1.203 | 71.92 | 25.3 |
| 6.0 | 3.79 | 3.60 | 4.10 | -0.29 | 0.44 | -0.11 | 4.92 | 4.85 | 5.63 | -0.09 | -0.48 | 0.07 | 2.262 | 1.134 | 68.99 | 24.2 |
| 6.1 | 3.64 | 3.79 | 3.44 | -0.35 | 0.60 | -0.52 | 4.93 | 4.88 | 5.81 | 0.14 | -0.79 | 0.08 | 2.232 | 1.166 | 72.09 | 24.6 |
| 6.2 | 3.72 | 3.96 | 3.27 | -0.22 | 0.61 | -0.67 | 5.35 | 4.99 | 6.10 | -0.09 | -0.42 | 0.25 | 2.262 | 1.211 | 76.11 | 25.6 |
| 6.3 | 3.90 | 4.09 | 3.18 | -0.11 | 0.45 | -0.56 | 5.37 | 5.82 | 5.34 | 0.25 | -0.40 | -0.45 | 2.278 | 1.210 | 77.25 | 25.4 |
| 6.4 | 3.50 | 3.82 | 3.13 | -0.48 | 0.42 | -0.25 | 5.53 | 5.35 | 5.66 | 0.15 | -0.64 | -0.53 | 2.237 | 1.233 | 79.95 | 25.5 |
| 6.5 | 3.94 | 3.75 | 3.13 | -0.59 | 0.60 | -0.12 | 5.48 | 5.41 | 4.95 | -0.11 | -0.46 | -0.44 | 2.236 | 1.181 | 77.78 | 24.8 |
| 6.6 | 3.62 | 3.73 | 3.81 | -0.48 | 0.54 | -0.02 | 6.24 | 6.05 | 5.32 | -0.07 | -0.48 | -0.65 | 2.309 | 1.271 | 85.01 | 26.6 |
| 6.7 | 3.11 | 3.65 | 3.77 | -0.60 | 0.95 | 0.10 | 6.11 | 6.03 | 5.94 | -0.18 | -0.36 | -0.30 | 2.290 | 1.316 | 89.39 | 27.4 |
| 6.8 | 2.85 | 3.27 | 3.47 | -0.52 | 0.65 | 0.14 | 5.82 | 5.23 | 5.60 | -0.23 | -0.23 | -0.12 | 2.191 | 1.267 | 87.31 | 25.8 |
| 6.9 | 2.78 | 3.64 | 3.28 | -0.34 | 0.36 | 0.30 | 6.22 | 6.09 | 6.26 | -0.32 | -0.41 | -0.11 | 2.260 | 1.369 | 95.72 | 27.8 |
| 7.0 | 2.47 | 2.90 | 2.60 | -0.29 | 0.60 | -0.03 | 6.01 | 6.52 | 6.31 | -0.57 | -0.10 | -0.16 | 2.177 | 1.443 | 102.37 | 28.5 |
| 7.1 | 1.77 | 2.70 | 2.07 | -0.25 | 0.53 | 0.15 | 6.47 | 6.55 | 5.81 | -0.28 | -0.05 | -0.10 | 2.100 | 1.494 | 107.53 | 29.2 |
| 7.2 | 2.16 | 2.30 | 2.20 | -0.38 | 0.36 | 0.09 | 5.80 | 6.49 | 5.34 | -0.40 | -0.19 | -0.13 | 2.062 | 1.425 | 104.01 | 27.7 |
| 7.3 | 2.08 | 2.29 | 2.22 | -0.04 | 0.39 | -0.01 | 5.79 | 5.96 | 5.70 | -0.55 | -0.30 | -0.07 | 2.051 | 1.418 | 104.90 | 27.5 |
| 7.4 | 1.72 | 2.23 | 1.73 | 0.10 | 0.38 | 0.28 | 6.14 | 6.34 | 5.66 | -0.67 | -0.03 | -0.35 | 2.029 | 1.490 | 111.78 | 28.8 |
| 7.5 | 1.41 | 1.80 | 1.78 | 0.28 | 0.28 | 0.26 | 5.76 | 5.81 | 5.66 | -0.48 | -0.02 | 0.10 | 1.955 | 1.468 | 111.62 | 28.2 |
| 7.6 | 1.34 | 2.07 | 2.31 | 0.13 | 0.36 | 0.02 | 5.46 | 5.84 | 5.36 | -0.25 | -0.11 | -0.04 | 1.972 | 1.408 | 108.44 | 27.2 |
| 7.7 | 1.70 | 2.10 | 1.83 | 0.09 | 0.23 | 0.01 | 5.34 | 6.05 | 5.62 | -0.44 | -0.37 | -0.16 | 1.981 | 1.431 | 111.68 | 27.5 |
| 7.8 | 1.45 | 1.31 | 1.41 | 0.65 | 0.37 | 0.22 | 5.48 | 6.88 | 5.85 | -0.52 | -0.43 | -0.50 | 1.952 | 1.555 | 122.93 | 29.8 |
| 7.9 | 1.17 | 0.80 | 1.37 | 0.17 | 0.51 | 0.42 | 5.62 | 5.45 | 5.35 | 0.06 | -0.38 | -0.28 | 1.830 | 1.495 | 119.72 | 28.7 |
| 8.0 | 1.36 | 1.37 | 1.49 | 0.25 | 0.51 | 0.29 | 5.12 | 5.59 | 5.28 | -0.18 | -0.32 | -0.08 | 1.860 | 1.433 | 116.17 | 27.4 |
| 8.1 | 1.48 | 1.31 | 1.61 | 0.32 | 0.36 | 0.57 | 5.43 | 5.28 | 5.29 | -0.01 | -0.28 | -0.14 | 1.870 | 1.426 | 117.05 | 27.4 |
| 8.2 | 1.11 | 1.88 | 1.69 | 0.30 | 0.64 | 0.78 | 5.41 | 5.53 | 5.33 | 0.29 | -0.22 | -0.02 | 1.898 | 1.429 | 118.78 | 27.7 |
| 8.3 | 1.17 | 1.27 | 1.13 | 0.15 | 0.45 | 0.48 | 5.06 | 5.46 | 5.59 | 0.34 | -0.35 | 0.39 | 1.829 | 1.467 | 123.44 | 28.0 |
| 8.4 | 1.45 | 1.37 | 1.23 | 0.12 | 0.67 | 0.48 | 5.06 | 5.57 | 5.09 | 0.24 | -0.11 | 0.33 | 1.839 | 1.424 | 121.27 | 27.3 |
| 8.5 | 1.09 | 1.87 | 0.93 | 0.28 | 0.51 | 0.30 | 5.24 | 5.59 | 5.42 | 0.36 | -0.15 | 0.30 | 1.853 | 1.461 | 125.88 | 28.1 |
| 8.6 | 1.37 | 1.90 | 1.22 | 0.02 | 0.64 | -0.05 | 5.18 | 5.88 | 4.95 | 0.24 | -0.16 | 0.25 | 1.876 | 1.423 | 124.03 | 27.3 |
| 8.7 | 1.17 | 1.27 | 1.22 | -0.54 | 0.78 | 0.26 | 5.47 | 6.32 | 5.14 | -0.05 | -0.01 | 0.22 | 1.870 | 1.509 | 133.07 | 29.2 |
| 8.8 | 0.90 | 0.73 | 1.03 | -0.08 | 0.57 | 0.23 | 5.47 | 6.10 | 4.99 | 0.05 | 0.10 | -0.09 | 1.800 | 1.534 | 136.80 | 29.4 |
| 8.9 | 1.02 | 0.22 | 0.79 | -0.30 | 0.69 | 0.49 | 5.59 | 5.85 | 4.91 | -0.05 | 0.16 | 0.56 | 1.756 | 1.551 | 139.94 | 30.2 |
| 9.0 | 0.64 | 0.12 | 1.13 | -0.14 | 0.40 | 0.38 | 5.80 | 5.60 | 4.91 | -0.30 | 0.09 | 0.32 | 1.747 | 1.556 | 141.95 | 30.1 |
| 9.1 | 0.19 | 0.39 | 0.54 | 0.06 | 0.37 | 0.49 | 5.29 | 5.49 | 4.91 | 0.02 | -0.21 | 0.53 | 1.676 | 1.560 | 143.91 | 30.3 |
| 9.2 | 0.18 | -0.11 | 0.73 | 0.02 | 0.66 | 0.01 | 5.05 | 5.54 | 4.91 | 0.10 | 0.09 | 0.68 | 1.650 | 1.566 | 146.06 | 30.4 |
| 9.3 | 0.30 | -0.05 | 0.49 | -0.05 | 0.46 | 0.01 | 5.19 | 5.08 | 4.94 | 0.15 | 0.13 | 0.36 | 1.632 | 1.554 | 146.48 | 30.2 |
| 9.4 | 0.28 | -0.16 | 1.12 | -0.37 | 0.20 | 0.02 | 5.30 | 5.14 | 4.64 | -0.01 | 0.31 | 0.45 | 1.652 | 1.522 | 144.98 | 29.4 |
| 9.5 | 0.06 | 0.28 | 1.22 | -0.05 | 0.23 | 0.14 | 6.12 | 5.24 | 8.05 | 0.01 | -1.69 | 0.48 | 1.872 | 1.727 | 166.33 | 32.9 |
| 9.6 | -0.28 | 0.26 | 0.28 | -0.03 | 1.30 | 0.36 | 5.11 | 5.50 | 4.97 | 0.14 | 0.39 | 0.65 | 1.625 | 1.598 | 155.44 | 32.3 |
| 9.7 | -0.57 | -0.37 | -0.36 | -0.37 | 0.37 | -0.56 | 4.59 | 4.99 | 4.65 | -0.24 | 0.30 | 0.47 | 1.472 | 1.613 | 158.53 | 32.6 |
| 9.8 | -0.66 | -0.70 | -0.58 | -0.15 | 0.38 | -0.24 | 4.84 | 5.03 | 5.14 | -0.03 | 0.42 | 0.31 | 1.483 | 1.687 | 167.55 | 34.3 |
| 9.9 | -0.43 | -0.30 | -0.53 | -0.24 | 0.09 | -0.25 | 4.72 | 5.41 | 4.91 | 0.01 | 0.19 | 0.22 | 1.519 | 1.651 | 165.71 | 33.1 |
| 10.0 | -0.31 | -0.61 | -0.57 | -0.07 | 0.36 | -0.23 | 4.56 | 5.02 | 4.44 | -0.11 | -0.13 | 0.16 | 1.449 | 1.612 | 163.36 | 32.5 |
| 10.1 | -0.64 | -0.64 | -0.12 | 0.10 | 0.42 | -0.15 | 4.61 | 4.41 | 4.29 | 0.08 | 0.22 | 0.07 | 1.413 | 1.570 | 160.74 | 32.0 |
| 10.2 | -0.79 | -0.62 | -0.51 | -0.09 | 0.38 | 0.14 | 4.45 | 4.91 | 4.67 | -0.09 | 0.08 | 0.23 | 1.428 | 1.637 | 169.28 | 33.6 |
| 10.3 | -0.74 | -0.82 | -0.58 | -0.07 | 0.25 | -0.18 | 4.11 | 4.78 | 4.35 | 0.04 | 0.22 | 0.40 | 1.370 | 1.610 | 168.07 | 33.3 |
| 10.4 | -0.79 | -0.96 | -0.37 | -0.21 | 0.40 | -0.21 | 4.33 | 4.66 | 4.46 | -0.09 | 0.17 | 0.18 | 1.384 | 1.619 | 170.70 | 33.5 |
| 10.5 | -1.21 | -1.37 | -0.64 | -0.13 | 0.31 | -0.20 | 4.07 | 4.52 | 4.51 | -0.01 | 0.22 | 0.32 | 1.309 | 1.669 | 177.58 | 35.6 |
| 10.6 | -1.21 | -1.17 | -0.84 | -0.14 | 0.25 | -0.14 | 3.75 | 4.02 | 4.18 | -0.07 | 0.10 | 0.32 | 1.235 | 1.612 | 173.22 | 35.1 |
| 10.7 | -0.83 | -1.06 | -0.84 | -0.18 | 0.24 | -0.15 | 3.83 | 3.85 | 4.22 | -0.14 | 0.33 | 0.31 | 1.257 | 1.578 | 171.08 | 33.9 |
| 10.8 | -0.98 | -1.03 | -1.13 | -0.05 | 0.35 | -0.33 | 3.62 | 3.81 | 3.77 | -0.06 | 0.24 | 0.20 | 1.190 | 1.569 | 171.77 | 34.5 |
| 10.9 | -0.91 | -0.95 | -0.88 | -0.18 | 0.20 | -0.32 | 3.53 | 3.82 | 3.53 | -0.04 | 0.35 | 0.28 | 1.189 | 1.526 | 168.60 | 33.3 |
| 11.0 | -0.97 | -1.21 | -0.78 | -0.13 | 0.02 | -0.32 | 3.53 | 3.82 | 3.54 | -0.14 | 0.30 | 0.13 | 1.178 | 1.541 | 171.78 | 33.8 |
| 11.1 | -1.00 | -0.92 | -0.74 | -0.05 | 0.16 | -0.25 | 3.46 | 3.64 | 3.44 | -0.15 | 0.12 | 0.09 | 1.170 | 1.502 | 168.99 | 32.9 |
| 11.2 | -0.97 | -1.09 | -0.79 | -0.06 | 0.36 | -0.23 | 3.32 | 3.54 | 3.55 | 0.01 | 0.30 | 0.15 | 1.151 | 1.507 | 171.06 | 33.5 |
| 11.3 | -0.95 | -0.87 | -0.77 | 0.08 | 0.07 | -0.14 | 3.08 | 3.45 | 3.37 | -0.18 | 0.28 | 0.08 | 1.128 | 1.462 | 167.47 | 32.4 |
| 11.4 | -1.20 | -1.14 | -1.12 | 0.04 | 0.16 | -0.26 | 3.24 | 3.55 | 3.40 | -0.09 | 0.21 | 0.19 | 1.103 | 1.540 | 177.92 | 35.1 |
| 11.5 | -1.17 | -1.21 | -1.11 | -0.09 | 0.19 | -0.18 | 3.13 | 3.49 | 3.30 | 0.01 | 0.30 | 0.05 | 1.083 | 1.528 | 178.10 | 35.3 |
| 11.6 | -1.15 | -1.32 | -1.13 | -0.10 | 0.12 | -0.36 | 2.89 | 3.26 | 3.01 | -0.06 | 0.22 | 0.16 | 1.019 | 1.496 | 175.92 | 35.5 |
| 11.7 | -1.00 | -1.21 | -0.99 | -0.10 | 0.14 | -0.25 | 2.76 | 3.23 | 2.74 | -0.17 | 0.22 | 0.08 | 1.008 | 1.443 | 171.11 | 34.2 |
| 11.8 | -1.02 | -1.36 | -0.92 | -0.03 | 0.05 | -0.42 | 2.83 | 3.23 | 2.91 | -0.18 | 0.29 | 0.00 | 1.021 | 1.463 | 175.01 | 34.5 |
| 11.9 | -0.99 | -1.64 | -1.04 | 0.08 | 0.11 | -0.37 | 2.60 | 2.90 | 2.82 | -0.13 | 0.23 | -0.13 | 0.951 | 1.458 | 175.83 | 36.0 |
| 12.0 | -0.97 | -1.37 | -0.79 | 0.02 | 0.06 | -0.25 | 2.70 | 2.84 | 2.77 | 0.00 | 0.21 | -0.11 | 0.979 | 1.415 | 172.13 | 34.0 |
| 12.1 | -0.84 | -1.30 | -0.91 | -0.13 | 0.08 | -0.24 | 2.53 | 2.68 | 2.66 | -0.05 | 0.19 | -0.12 | 0.947 | 1.384 | 169.73 | 33.8 |
| 12.2 | -1.03 | -1.38 | -0.91 | 0.02 | 0.12 | -0.30 | 2.91 | 2.89 | 2.80 | -0.14 | 0.16 | -0.04 | 0.992 | 1.446 | 178.75 | 34.6 |
| 12.5 | -0.98 | -1.58 | -0.90 | -0.02 | 0.13 | -0.20 | 2.37 | 2.36 | 2.43 | -0.16 | 0.26 | -0.19 | 0.865 | 1.379 | 174.67 | 36.1 |
| 13.0 | -1.00 | -1.31 | -1.00 | 0.01 | 0.02 | -0.13 | 2.40 | 2.24 | 2.21 | -0.11 | 0.12 | -0.18 | 0.846 | 1.349 | 177.79 | 35.5 |
| 13.5 | -1.03 | -1.19 | -0.98 | 0.01 | 0.00 | -0.05 | 2.11 | 1.91 | 2.11 | -0.03 | 0.21 | -0.08 | 0.788 | 1.298 | 177.64 | 35.7 |
| 14.0 | -1.10 | -1.27 | -0.97 | 0.09 | -0.04 | 0.01 | 1.76 | 1.56 | 1.77 | -0.03 | 0.15 | -0.11 | 0.678 | 1.253 | 177.81 | 38.3 |
| 14.5 | -1.09 | -1.01 | -0.93 | 0.04 | -0.05 | -0.02 | 1.56 | 1.37 | 1.73 | -0.04 | 0.16 | -0.10 | 0.650 | 1.196 | 175.84 | 37.7 |
| 15.0 | -1.02 | -0.94 | -0.89 | 0.00 | 0.01 | -0.01 | 1.27 | 1.16 | 1.29 | -0.01 | 0.09 | -0.05 | 0.554 | 1.122 | 170.62 | 39.8 |
| 15.5 | -0.91 | -0.85 | -0.79 | 0.03 | -0.04 | 0.02 | 1.02 | 0.95 | 1.15 | -0.02 | 0.05 | -0.06 | 0.496 | 1.048 | 164.60 | 40.7 |
| 16.0 | -0.78 | -0.78 | -0.72 | 0.00 | -0.06 | 0.02 | 0.86 | 0.83 | 1.01 | -0.02 | 0.08 | -0.03 | 0.458 | 0.984 | 159.53 | 41.0 |
| 16.5 | -0.65 | -0.70 | -0.69 | 0.02 | -0.05 | 0.05 | 0.74 | 0.73 | 0.83 | -0.01 | 0.06 | -0.03 | 0.415 | 0.923 | 154.28 | 41.8 |
| 17.0 | -0.53 | -0.56 | -0.59 | 0.01 | -0.04 | 0.01 | 0.65 | 0.62 | 0.76 | 0.00 | 0.04 | -0.02 | 0.398 | 0.849 | 146.27 | 40.6 |
| 17.5 | -0.44 | -0.42 | -0.47 | 0.02 | -0.03 | 0.02 | 0.56 | 0.55 | 0.65 | 0.00 | 0.04 | -0.04 | 0.382 | 0.770 | 136.49 | 39.1 |
| 18.0 | -0.31 | -0.30 | -0.38 | 0.00 | -0.03 | 0.00 | 0.48 | 0.46 | 0.55 | -0.02 | 0.03 | -0.02 | 0.363 | 0.678 | 123.77 | 37.4 |
| 18.5 | -0.25 | -0.25 | -0.31 | 0.00 | -0.02 | 0.01 | 0.42 | 0.42 | 0.46 | 0.01 | 0.02 | -0.01 | 0.347 | 0.626 | 117.37 | 37.1 |
| 19.0 | -0.18 | -0.17 | -0.23 | 0.00 | -0.02 | 0.02 | 0.39 | 0.36 | 0.41 | 0.00 | 0.01 | -0.02 | 0.347 | 0.560 | 107.83 | 34.7 |
| 19.5 | -0.15 | -0.11 | -0.15 | 0.01 | -0.02 | 0.01 | 0.36 | 0.33 | 0.35 | 0.00 | 0.02 | -0.01 | 0.342 | 0.503 | 99.51 | 33.4 |
| 20.0 | -0.06 | -0.05 | -0.07 | 0.01 | -0.02 | 0.01 | 0.28 | 0.30 | 0.32 | 0.00 | 0.01 | -0.01 | 0.350 | 0.432 | 87.49 | 30.3 |
| 20.5 | -0.01 | 0.00 | -0.03 | 0.00 | -0.03 | 0.01 | 0.26 | 0.26 | 0.29 | 0.01 | 0.01 | 0.00 | 0.358 | 0.375 | 77.89 | 27.8 |
| 21.0 | 0.06 | 0.06 | 0.04 | 0.01 | -0.02 | 0.01 | 0.24 | 0.22 | 0.25 | 0.00 | 0.01 | -0.01 | 0.384 | 0.308 | 65.63 | 23.6 |
| 21.5 | 0.10 | 0.12 | 0.08 | 0.00 | -0.01 | 0.00 | 0.21 | 0.20 | 0.22 | 0.01 | 0.00 | 0.00 | 0.412 | 0.257 | 55.96 | 20.0 |
| 22.0 | 0.16 | 0.17 | 0.13 | 0.00 | -0.01 | 0.01 | 0.18 | 0.18 | 0.20 | 0.01 | 0.00 | 0.00 | 0.445 | 0.209 | 46.71 | 16.5 |

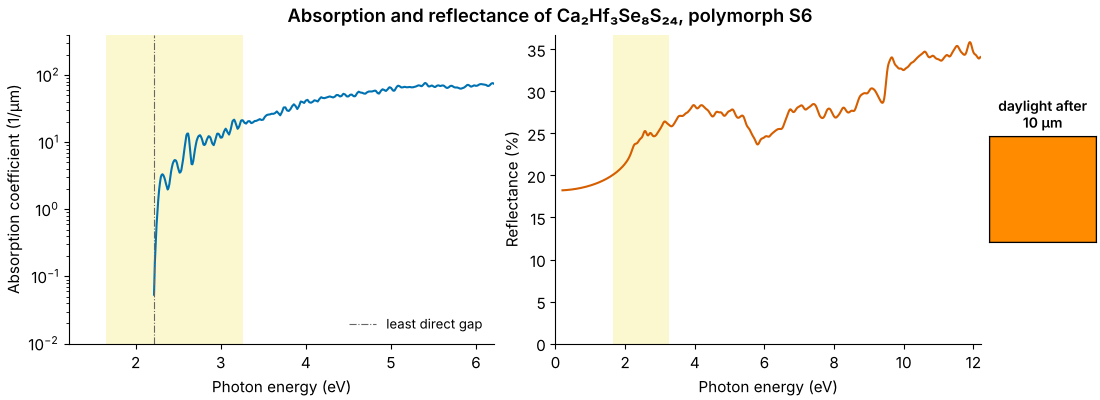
The absorption coefficient of the mean permittivity (left), and the reflectance face on as a mean over polarisations, smoothed by 0.05 eV (middle), moved up by 0.69 eV to HSE06's gap. Yellow marks the visible range. The square is the colour of daylight after 10 µm of the crystal, with no loss to reflection.

Daylight that has passed 10 µm of the crystal has the CIELAB coordinates L* 75, a* 51, b* 128, which is orange. With no shift it has L* 0, a* 0, b* 0, which is black. Daylight and the eye are the CIE's standards, D65 and the observer of 1931.

These are the most prominent peaks of the mean ε₂ between bands below 12 eV, after smoothing by 0.1 eV. The shares are those of the transitions within 0.25 eV of each, by the shells on which they start and end.

| Energy (eV) | ε₂ | Largest shares |
| --- | --- | --- |
| 5.06 | 6.21 | S p → S p 18%, S p → Se p 16% and S p → Hf d 13% |
| 6.96 | 6.13 | S p → Hf d 14%, S p → S p 13% and S p → Se p 9% |

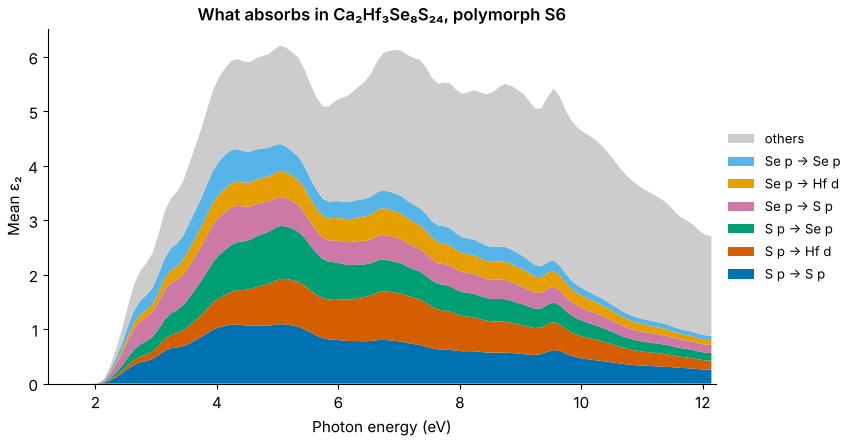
The mean ε₂, moved up by 0.69 eV to HSE06's gap, smoothed by 0.1 eV and split by the shells on which its transitions start and end. The shares are those at the coarser mesh's points, by the states' weights in the atoms' spheres.

#### Energy loss and films

A fast electron loses energy in proportion to −Im(1/ε), which peaks at a plasmon, where ε₁ passes through zero. A peak at which ε₁ stays far from zero comes from transitions between bands, and the main plasmon can lie above the range shown. Local fields, which are left out, move such peaks, and transitions above 30 eV count here only by their static part. The curve is highest near the end of its range, and isn't reliable there, since local fields can damp such a rise strongly and the calculated bands are running out.

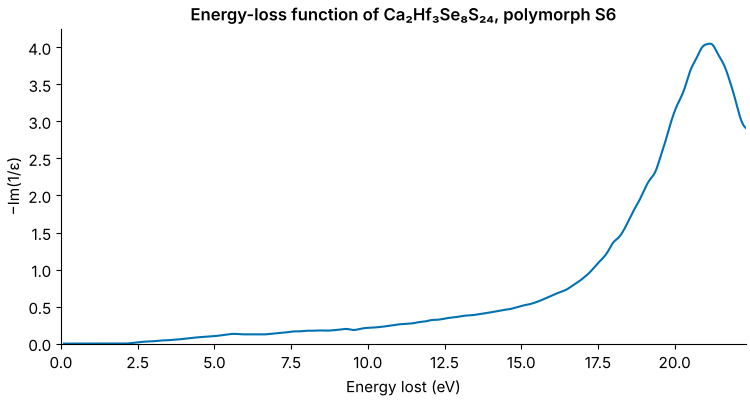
The loss function of the mean permittivity, as fast electrons would see it at small angles, moved up by 0.69 eV to HSE06's gap, smoothed by 0.1 eV.

| Peak (eV) | −Im(1/ε) | ε₁ there | ε₂ there |
| --- | --- | --- | --- |
| 21.16 | 4.05 | 0.07 | 0.23 |

A free-standing film of thickness d passes the share |(1 − r²) e^(iδ) / (1 − r² e^(2iδ))|² of the light, with r = (√ε − 1)/(√ε + 1) and δ = 2π √ε d/λ. The table gives it in %, for the mean permittivity.

| Wavelength (nm) | 50 nm | 200 nm | 1000 nm |
| --- | --- | --- | --- |
| 193 | 1.5 | 0.0 | 0.0 |
| 248 | 2.6 | 0.0 | 0.0 |
| 355 | 21.9 | 0.7 | 0.0 |
| 405 | 26.1 | 2.4 | 0.0 |
| 486 | 33.3 | 17.1 | 0.4 |
| 589 | 40.9 | 84.6 | 42.0 |
| 656 | 44.7 | 47.6 | 68.6 |
| 1064 | 64.7 | 98.1 | 70.7 |
| 1550 | 78.8 | 52.8 | 64.1 |
| 2500 | 90.4 | 50.0 | 100.0 |

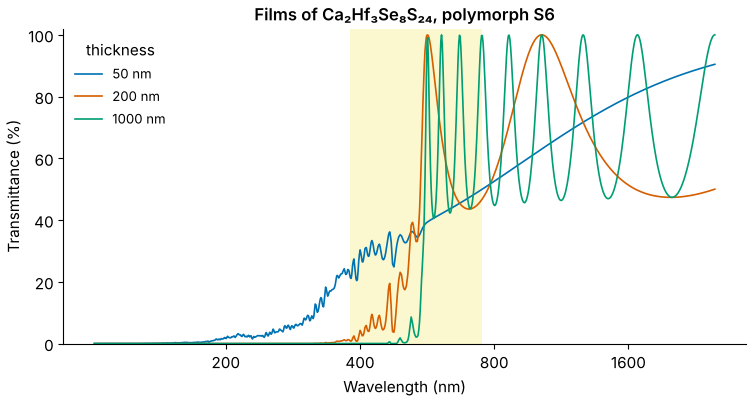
The transmittance of free-standing films of fine grains, with their interference fringes, moved up by 0.69 eV to HSE06's gap. Yellow marks the visible range.

#### Refractive index

Under the gap the principal indices are the roots of the tensor's eigenvalues, and the birefringence is the greatest less the least. The lattice's part, which lowers the index in the infrared, is left out.

| Wavelength (nm) | Least | Middle | Greatest | Mean | Birefringence |
| --- | --- | --- | --- | --- | --- |
| 589 | 2.593 | 2.760 | 2.963 | 2.772 | 0.370 |
| 656 | 2.524 | 2.678 | 2.855 | 2.686 | 0.331 |
| 1064 | 2.415 | 2.549 | 2.684 | 2.549 | 0.268 |
| 1550 | 2.389 | 2.517 | 2.643 | 2.516 | 0.254 |
| 2500 | 2.375 | 2.501 | 2.622 | 2.500 | 0.247 |
| 5000 | 2.369 | 2.494 | 2.613 | 2.492 | 0.244 |

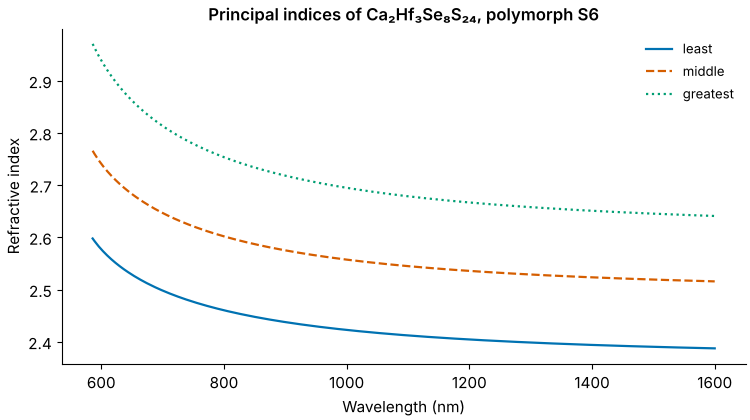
The three principal refractive indices where the crystal doesn't absorb by direct transitions, moved up by 0.69 eV to HSE06's gap. The lattice's part is left out.

Up to 1.66 eV the mean permittivity fits Sellmeier's form n² = 3.7963 + 2.4118 λ²/(λ² − 0.12644), with λ in µm, and misses by 4.4e-04 as a root mean square. From it come the group index, n − λ dn/dλ, and the dispersion of the group velocity, λ³/(2πc²) d²n/dλ². The lattice's part, which turns the dispersion negative in the infrared, is left out.

| Wavelength (nm) | Index | Group index | Dispersion (fs²/mm) |
| --- | --- | --- | --- |
| 1064 | 2.552 | 2.685 | 870 |
| 1550 | 2.518 | 2.574 | 493 |
| 2500 | 2.502 | 2.522 | 277 |

#### Excitons

The gap is indirect, so this is the exciton between the two band edges, and not the one that light makes directly. The band structure's run gave the edges' curvatures along x, y and z, as inverse masses in units of the free electron's: 0.073, 0.441, 0.273 for holes and 0.567, 0.514, 0.252 for electrons. Their means are 0.262 and 0.444, so the reduced mass is μ = 1/(0.262 + 0.444) = 1.415. With the electronic permittivity ε = 6.21, the hydrogen model binds an exciton by 13.606 eV × μ/ε² = 500 meV, at a radius of 0.529 Å × ε/μ = 2.3 Å. That radius is under 8 Å, the least at which the model is trusted here, so the number only says that the exciton is tightly bound.

#### As a solar absorber

A film of thickness d with a mirror behind it absorbs the share 1 − exp(−2αd) of each energy in the standard spectrum AM1.5G (ASTM G173, 1000 W/m²), which gives its short-circuit current J. Its dark current is taken as the emission of a perfect absorber with its gap of 2.2020 eV, without spin–orbit coupling, at 300 K: J₀ = 2πq (kT)³ (x² + 2x + 2) exp(−x)/(h³c²) = 2.07e-31 mA/cm², with q the electron's charge and x the gap over kT. So a weak edge lowers the current, and isn't allowed to raise the open-circuit voltage, V = kT ln(J/J₀ + 1)/q. The efficiency is the greatest power on the diode's curve, J × V × the fill factor, over the sunlight's. All the sunlight above the gap would give 10.6 mA/cm² and 18.5%, which is Shockley and Queisser's limit. Defects, reflection and transport are left out.

| Thickness (nm) | J (mA/cm²) | Share of the light above the gap (%) | V (V) | Fill factor | Efficiency (%) |
| --- | --- | --- | --- | --- | --- |
| 50 | 5.04 | 48 | 1.868 | 0.928 | 8.7 |
| 100 | 6.92 | 65 | 1.877 | 0.928 | 12.1 |
| 200 | 8.44 | 80 | 1.882 | 0.928 | 14.7 |
| 500 | 9.60 | 91 | 1.885 | 0.928 | 16.8 |
| 1000 | 9.95 | 94 | 1.886 | 0.928 | 17.4 |
| 2000 | 10.12 | 96 | 1.886 | 0.928 | 17.7 |
| 5000 | 10.25 | 97 | 1.887 | 0.928 | 17.9 |

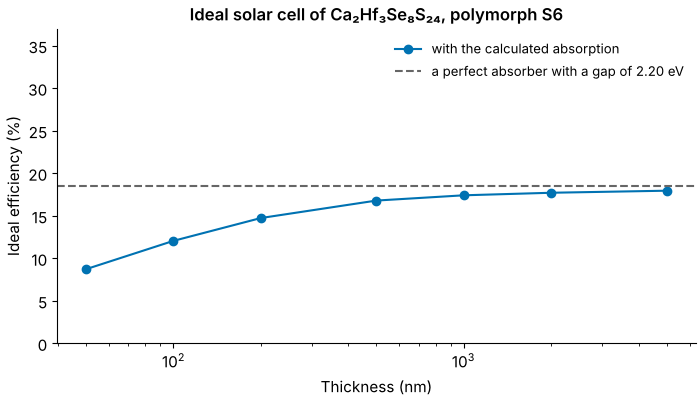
An ideal solar cell's efficiency against the film's thickness, with two passes of the light and a perfect absorber's dark current.

#### Error bars

Each value was found again from the coarser mesh's spectrum, and with the gap raised by its own error bar. Its error bar is the root of the sum of the two changes' squares. That covers the sampling of the Brillouin zone alone. The last column has each value with r²SCAN+rVV10's own gap, and so shows how much it hangs on the functional. Neither covers excitons, local fields or the lattice's motion.

|  | Finer mesh | Coarser mesh | Gap raised by its error bar | ± | With no shift |
| --- | --- | --- | --- | --- | --- |
| Mean electronic permittivity after the shift | 6.207 | 6.313 | 6.195 | 0.107 | 6.968 |
| Least principal permittivity | 5.602 | 5.694 | 5.592 | 0.092 | 6.220 |
| Greatest principal permittivity | 6.813 | 6.955 | 6.798 | 0.143 | 7.733 |
| Mean index at 589 nm | 2.7720 | 2.7803 | 2.7636 | 0.0117 | – |
| Birefringence at 589 nm without local fields | 0.3703 | 0.3877 | 0.3671 | 0.0177 | – |
| Energy at which absorption first reaches 1 per µm (eV) | 2.258 | 2.304 | 2.271 | 0.048 | 1.577 |
| Absorption 0.5 eV above the least direct gap (1/µm) | 10.34 | 8.75 | 10.36 | 1.59 | 7.70 |
| Absorption 1 eV above the least direct gap (1/µm) | 17.07 | 16.62 | 17.32 | 0.51 | 12.60 |
| Ideal solar efficiency of a 500 nm film (%) | 16.79 | 15.53 | 16.52 | 1.29 | 28.73 |
| Ideal solar efficiency of a 2 µm film (%) | 17.71 | 16.95 | 17.41 | 0.81 | 30.64 |
| Solar limit of a perfect absorber with the same gap (%) | 18.54 | 18.54 | 18.26 | 0.28 | 31.99 |
| Reflectance at 589 nm (%) | 22.03 | 22.14 | 21.92 | 0.15 | 24.49 |

The error bar of HSE06's gaps is the 0.0135 eV between its two meshes, and covers the mesh alone.

#### Limits

The shift rests on HSE06. Another hybrid can give another gap, which the error bars don't cover.

The exciton's radius is too small for the hydrogen model, so its binding is only a rough size.

Local fields differ between the axes, so they can change the birefringence by far more than its error bar here. A self-consistent response to a field includes them, and this spectrum doesn't.



Further known sources of error: the limited number of empty bands.

## Carrier masses of Ca2Hf3Se8S24 (S6)

The bands are VASP's, in r²SCAN, with a Hubbard U where the polymorph has one.

The values are those of state S6, which stands for the polymorph.

### The bands

The cell, in Å, is the one relaxed in r²SCAN+rVV10, with 37 atoms. Tensors below are in its Cartesian frame, directions in square brackets are the nearest short multiples of its vectors, within 8°, and k-points are fractions of its reciprocal vectors.

```
    8.6231     0.0087    -0.0180
    3.1262     8.2793    -0.0339
    1.2273     4.1178    13.1019
```

The density was found in r²SCAN without spin–orbit coupling, in VASP, with plane waves to 500 eV on a 3×4×2 mesh. rVV10, which serves the forces, is left out.

VASP printed these iterations, with the energy, its change and the residuals:

```
       N       E                     dE             d eps       ncg     rms          rms(c)
DAV:   1    -0.496739258387E+03   -0.49674E+03   -0.95259E+00  5048   0.937E+00    0.520E+01
DAV:   2    -0.496711992380E+03    0.27266E-01   -0.68573E-01  7456   0.405E+00    0.446E+01
DAV:   3    -0.497032546700E+03   -0.32055E+00   -0.23982E+00  6696   0.429E+00    0.645E+01
DAV:   4    -0.496670124590E+03    0.36242E+00   -0.14112E+00  6552   0.365E+00    0.336E+00
DAV:   5    -0.496686888720E+03   -0.16764E-01   -0.17392E-01  6432   0.109E+00    0.388E+00
DAV:   6    -0.496686511846E+03    0.37687E-03   -0.72301E-03  6600   0.336E-01    0.115E+00
DAV:   7    -0.496686450043E+03    0.61803E-04   -0.14275E-03  6384   0.111E-01    0.160E-01
DAV:   8    -0.496686438854E+03    0.11189E-04   -0.98333E-05  3504   0.486E-02    0.245E-01
DAV:   9    -0.496686447076E+03   -0.82224E-05   -0.31831E-05  3112   0.395E-02    0.882E-02
DAV:  10    -0.496686451106E+03   -0.40296E-05   -0.18447E-05  2904   0.282E-02
   1 F= -.49668645E+03 E0= -.49668645E+03  d E =-.584660E-36
```

Transport needs the bands' slopes within a few kT of each edge, which a uniform mesh smooths over where a valley is narrow. So the levels were found on a 6×6×4 mesh. No band bends sharply enough near an edge to need a finer spacing there. The mesh has 76 distinct k-points. 13 valence and 14 conduction bands come within 1.2 eV of the edges, and BoltzTraP2 fitted each by a Fourier series that reaches 97 Å in real space. The density, the levels and the fit took 2611 s on 16 CPUs (AMD EPYC).

These are the levels in eV that VASP returned at those k-points, beginning with the nearest to either edge. V1 is the highest valence level and C1 the lowest conduction level.

| k | V3 | V2 | V1 | C1 | C2 | C3 |
| --- | --- | --- | --- | --- | --- | --- |
| (0.5, 0.5, 0.5) | 2.9016 | 2.9756 | 3.2672 | 4.8085 | 4.8680 | 5.0347 |
| (0, 0, 0.5) | 2.9085 | 3.0778 | 3.2524 | 4.7861 | 4.9689 | 5.0627 |
| (0.333, 0.333, 0.5) | 2.8905 | 3.0144 | 3.2576 | 4.8356 | 4.8764 | 5.0959 |
| (0, 0, 0.25) | 2.9224 | 3.0846 | 3.2502 | 4.7962 | 4.9793 | 5.0644 |
| (0.5, 0.5, 0.25) | 2.9161 | 2.9896 | 3.2542 | 4.8424 | 4.8718 | 5.0514 |
| (0.333, −0.167, 0.5) | 2.8866 | 3.0560 | 3.1523 | 4.8014 | 5.0398 | 5.1310 |
| (0.167, −0.167, 0.5) | 2.8867 | 3.0705 | 3.1605 | 4.8031 | 5.0087 | 5.1380 |
| (0.333, −0.333, 0.5) | 2.8778 | 3.0278 | 3.1859 | 4.8038 | 5.0021 | 5.1211 |
| (0.5, 0.333, 0.5) | 2.9041 | 2.9951 | 3.2493 | 4.8212 | 4.9298 | 5.0985 |
| (0.333, 0.333, 0.25) | 2.9054 | 3.0172 | 3.2491 | 4.8451 | 4.9014 | 5.0878 |
| (0.167, 0.167, 0.5) | 2.8866 | 3.0678 | 3.2489 | 4.8256 | 4.9201 | 5.0527 |
| (0, 0, 0) | 2.9379 | 3.0895 | 3.2475 | 4.8047 | 4.9892 | 5.0664 |
| (0.167, 0, 0.5) | 2.9133 | 3.0879 | 3.2138 | 4.8055 | 4.9740 | 5.0568 |
| (0.167, −0.333, 0.25) | 2.8764 | 3.0456 | 3.1550 | 4.8055 | 5.0136 | 5.1165 |
| (0.167, 0.167, 0.25) | 2.8962 | 3.0716 | 3.2477 | 4.8210 | 4.9468 | 5.0364 |
| (0, 0.167, 0.5) | 2.8806 | 3.0520 | 3.2343 | 4.8064 | 4.9634 | 5.1129 |
| (0, 0.167, 0.25) | 2.8948 | 3.0516 | 3.2316 | 4.8084 | 4.9891 | 5.1091 |
| (0, 0.5, 0) | 2.8891 | 3.0162 | 3.1883 | 4.8089 | 4.9944 | 5.0484 |
| (0.333, 0.5, 0.5) | 2.8846 | 3.0025 | 3.2339 | 4.8093 | 4.9041 | 5.0538 |
| (0.167, −0.333, 0.5) | 2.8503 | 3.0646 | 3.1449 | 4.8099 | 5.0036 | 5.0982 |
| (0.167, 0.5, 0) | 2.8934 | 3.0250 | 3.1821 | 4.8100 | 4.9912 | 5.0587 |
| (0.167, −0.167, −0.25) | 2.9027 | 3.0644 | 3.1604 | 4.8106 | 5.0209 | 5.1600 |
| (0.5, 0, 0.5) | 2.8985 | 3.0380 | 3.1882 | 4.8110 | 5.0387 | 5.0639 |
| (0.5, 0.5, 0) | 2.9268 | 3.0011 | 3.2415 | 4.8490 | 4.9076 | 5.0679 |
| (0.167, 0, −0.25) | 2.9361 | 3.0859 | 3.2082 | 4.8118 | 4.9653 | 5.1064 |
| (0.333, 0.333, −0.25) | 2.9157 | 3.0231 | 3.2414 | 4.8578 | 4.8829 | 5.1102 |
| (0.333, −0.333, 0.25) | 2.8967 | 3.0254 | 3.1797 | 4.8120 | 5.0279 | 5.1240 |
| (0.333, −0.167, −0.25) | 2.9001 | 3.0657 | 3.1395 | 4.8120 | 5.0199 | 5.1684 |
| (0.167, −0.333, 0) | 2.8904 | 3.0497 | 3.1508 | 4.8126 | 5.0319 | 5.1327 |
| (0.333, 0, 0.5) | 2.9097 | 3.0806 | 3.1711 | 4.8128 | 5.0068 | 5.0711 |
| (0.167, 0, 0.25) | 2.9188 | 3.0948 | 3.2188 | 4.8141 | 4.9834 | 5.0348 |
| (0.167, 0.5, 0.25) | 2.8763 | 3.0209 | 3.1873 | 4.8148 | 4.9885 | 5.0397 |
| (0.167, −0.167, 0.25) | 2.9024 | 3.0732 | 3.1672 | 4.8152 | 5.0128 | 5.1232 |
| (0, 0.5, 0.25) | 2.8654 | 3.0321 | 3.1845 | 4.8154 | 4.9869 | 5.0326 |
| (0.5, 0.167, 0.5) | 2.9073 | 3.0212 | 3.2133 | 4.8164 | 4.9965 | 5.1084 |
| (0.167, 0.167, −0.25) | 2.9260 | 3.0719 | 3.2366 | 4.8383 | 4.9138 | 5.1092 |
| (0, 0.167, −0.25) | 2.9113 | 3.0608 | 3.2305 | 4.8172 | 4.9613 | 5.1236 |
| (0.5, 0.333, 0.25) | 2.9106 | 3.0152 | 3.2360 | 4.8394 | 4.9443 | 5.1011 |
| (0.167, 0.5, −0.25) | 2.8639 | 3.0504 | 3.1803 | 4.8176 | 4.9511 | 5.0582 |
| (0.5, 0.333, −0.25) | 2.9177 | 3.0045 | 3.2353 | 4.8394 | 4.9492 | 5.1088 |
| (0.167, 0.167, 0) | 2.9345 | 3.0757 | 3.2349 | 4.8336 | 4.9339 | 5.0990 |
| (0.333, 0.5, 0.25) | 2.9060 | 2.9945 | 3.2258 | 4.8185 | 4.9338 | 5.0633 |
| (0, 0.167, 0) | 2.9273 | 3.0605 | 3.2266 | 4.8186 | 4.9852 | 5.1244 |
| (0.167, −0.333, −0.25) | 2.8633 | 3.0683 | 3.1417 | 4.8187 | 5.0231 | 5.1007 |
| (0.333, 0, −0.25) | 2.9367 | 3.0764 | 3.1590 | 4.8188 | 4.9700 | 5.1556 |
| (0.167, 0.333, 0.5) | 2.8591 | 3.0332 | 3.2336 | 4.8421 | 4.8943 | 5.1237 |
| (0.167, 0, 0) | 2.9432 | 3.0914 | 3.2132 | 4.8201 | 4.9655 | 5.0989 |
| (0.333, 0.333, 0) | 2.9294 | 3.0245 | 3.2330 | 4.8631 | 4.9114 | 5.1075 |
| (0.167, 0.5, 0.5) | 2.8492 | 3.0423 | 3.1865 | 4.8207 | 4.9485 | 5.0403 |
| (0.333, 0.167, 0.5) | 2.9021 | 3.0602 | 3.2320 | 4.8354 | 4.9318 | 5.0597 |
| (0.5, 0.167, 0.25) | 2.9212 | 3.0351 | 3.2026 | 4.8222 | 4.9939 | 5.1010 |
| (0.5, 0, 0.25) | 2.9191 | 3.0446 | 3.1776 | 4.8227 | 4.9882 | 5.1217 |
| (0, 0.5, 0.5) | 2.8395 | 3.0466 | 3.1801 | 4.8230 | 4.9762 | 5.0216 |
| (0.167, −0.167, 0) | 2.9192 | 3.0691 | 3.1653 | 4.8232 | 5.0272 | 5.1415 |
| (0, 0.333, 0) | 2.9037 | 3.0237 | 3.1973 | 4.8233 | 4.9917 | 5.1217 |
| (0, 0.333, 0.25) | 2.8741 | 3.0278 | 3.1971 | 4.8242 | 4.9954 | 5.1148 |
| (0.167, 0.333, 0.25) | 2.8848 | 3.0248 | 3.2288 | 4.8427 | 4.9286 | 5.1202 |
| (0.333, 0.167, 0.25) | 2.9162 | 3.0678 | 3.2285 | 4.8326 | 4.9492 | 5.0340 |
| (0, 0.333, −0.25) | 2.8792 | 3.0338 | 3.1998 | 4.8257 | 4.9639 | 5.0846 |
| (0.333, −0.333, −0.25) | 2.8780 | 3.0553 | 3.1685 | 4.8268 | 5.0026 | 5.1133 |
| (0, 0.333, 0.5) | 2.8465 | 3.0378 | 3.1985 | 4.8270 | 4.9654 | 5.0795 |
| (0.333, 0.5, −0.25) | 2.8900 | 3.0271 | 3.2181 | 4.8272 | 4.9095 | 5.0734 |
| (0.333, 0.5, 0) | 2.9137 | 3.0157 | 3.2108 | 4.8276 | 4.9499 | 5.0812 |
| (0.333, 0, 0.25) | 2.9288 | 3.0919 | 3.1726 | 4.8279 | 4.9842 | 5.0637 |
| (0.333, −0.167, 0.25) | 2.9001 | 3.0642 | 3.1518 | 4.8287 | 5.0156 | 5.1491 |
| (0.167, 0.333, −0.25) | 2.8896 | 3.0383 | 3.2242 | 4.8474 | 4.9014 | 5.1297 |
| (0.5, 0.333, 0) | 2.9200 | 3.0254 | 3.2222 | 4.8554 | 4.9671 | 5.1166 |
| (0.333, −0.333, 0) | 2.8938 | 3.0538 | 3.1623 | 4.8336 | 5.0291 | 5.1228 |
| (0.167, 0.333, 0) | 2.9133 | 3.0284 | 3.2189 | 4.8474 | 4.9366 | 5.1262 |
| (0.333, 0.167, −0.25) | 2.9358 | 3.0619 | 3.2138 | 4.8569 | 4.9068 | 5.1591 |
| (0.333, 0, 0) | 2.9516 | 3.0871 | 3.1621 | 4.8409 | 4.9393 | 5.1554 |
| (0.333, 0.167, 0) | 2.9431 | 3.0704 | 3.2113 | 4.8584 | 4.9089 | 5.1358 |
| (0.333, −0.167, 0) | 2.9131 | 3.0754 | 3.1384 | 4.8420 | 4.9990 | 5.1878 |
| (0.5, 0, 0) | 2.9353 | 3.0502 | 3.1688 | 4.8442 | 4.9442 | 5.1790 |
| (0.5, 0.167, −0.25) | 2.9127 | 3.0300 | 3.2003 | 4.8465 | 4.9615 | 5.1862 |
| (0.5, 0.167, 0) | 2.9250 | 3.0440 | 3.1908 | 4.8549 | 4.9532 | 5.1838 |

BoltzTraP2 returned 3.2672 eV for the valence band's top and 4.7861 eV for the conduction band's bottom. Their difference is a gap of 1.519 eV, against 1.520 eV in the run that relaxed the cell, which had rVV10 and other settings. A semilocal gap is too narrow, and a hybrid functional widens it by mixing in exact exchange. In separate runs in our DFT code, the dielectric-dependent hybrid of r²SCAN made this state's gap 1.035 eV wider than r²SCAN did, so for transport the two sides were moved that much further apart. That matters only for carriers that heat excites across it, and leaves the masses as they are.

A series can swing between its points, so 32 further k-points beside the edges were calculated and kept out of the fit:

| k | V1 calculated | V1 fitted | C1 calculated | C1 fitted |
| --- | --- | --- | --- | --- |
| (0.012, −0.005, 0.261) | 3.2504 | 3.2504 | 4.7960 | 4.7960 |
| (0.009, 0.026, 0.222) | 3.2501 | 3.2501 | 4.7973 | 4.7972 |
| (−0.032, 0.016, 0.321) | 3.2478 | 3.2476 | 4.7925 | 4.7929 |
| (−0.059, 0.068, 0.193) | 3.2331 | 3.2328 | 4.8019 | 4.8018 |
| (0.012, −0.005, −0.489) | 3.2521 | 3.2520 | 4.7863 | 4.7863 |
| (0.009, 0.026, 0.472) | 3.2524 | 3.2523 | 4.7868 | 4.7870 |
| (−0.032, 0.016, −0.429) | 3.2498 | 3.2497 | 4.7887 | 4.7890 |
| (−0.059, 0.068, 0.443) | 3.2359 | 3.2349 | 4.7927 | 4.7927 |
| (0.178, −0.171, −0.489) | 3.1524 | 3.1546 | 4.8027 | 4.8028 |
| (0.175, −0.141, 0.472) | 3.1637 | 3.1646 | 4.8033 | 4.8031 |
| (0.135, −0.15, −0.429) | 3.1813 | 3.1783 | 4.8028 | 4.8023 |
| (0.108, −0.099, 0.443) | 3.2112 | 3.2087 | 4.8009 | 4.8004 |
| (0.345, 0.329, −0.489) | 3.2582 | 3.2583 | 4.8370 | 4.8361 |
| (0.342, 0.359, 0.472) | 3.2585 | 3.2583 | 4.8287 | 4.8309 |
| (0.301, 0.349, −0.429) | 3.2503 | 3.2501 | 4.8362 | 4.8401 |
| (0.274, 0.401, 0.443) | 3.2409 | 3.2405 | 4.8246 | 4.8288 |
| (0.345, −0.338, −0.489) | 3.1926 | 3.1924 | 4.8050 | 4.8047 |
| (0.342, −0.307, 0.472) | 3.1840 | 3.1832 | 4.8027 | 4.8031 |
| (0.301, −0.317, −0.429) | 3.1622 | 3.1635 | 4.8064 | 4.8067 |
| (0.274, −0.265, 0.443) | 3.1441 | 3.1480 | 4.8004 | 4.8018 |
| (0.345, −0.171, −0.489) | 3.1579 | 3.1562 | 4.8014 | 4.8012 |
| (0.342, −0.141, 0.472) | 3.1550 | 3.1546 | 4.8045 | 4.8043 |
| (0.301, −0.15, −0.429) | 3.1322 | 3.1413 | 4.7995 | 4.7991 |
| (0.274, −0.099, 0.443) | 3.1378 | 3.1512 | 4.8072 | 4.8068 |
| (−0.488, 0.495, 0.261) | 3.2545 | 3.2544 | 4.8414 | 4.8412 |
| (−0.491, −0.474, 0.222) | 3.2516 | 3.2515 | 4.8453 | 4.8450 |
| (0.468, −0.484, 0.321) | 3.2581 | 3.2579 | 4.8263 | 4.8292 |
| (0.441, −0.432, 0.193) | 3.2367 | 3.2362 | 4.8319 | 4.8329 |
| (−0.488, 0.495, −0.489) | 3.2669 | 3.2669 | 4.8086 | 4.8087 |
| (−0.491, −0.474, 0.472) | 3.2667 | 3.2667 | 4.8104 | 4.8107 |
| (0.468, −0.484, −0.429) | 3.2631 | 3.2630 | 4.8126 | 4.8129 |
| (0.441, −0.432, 0.443) | 3.2526 | 3.2523 | 4.8120 | 4.8118 |

Over all the bands, weighted by how near each level is to its edge, the root mean square miss is 2.2 meV. The series doesn't overshoot the calculated edges.

### Valleys and band edges

A valley is a minimum of a band's distance from the gap. Minima with a barrier of under 15 meV between them count as one valley, which is placed at a point of symmetry if it holds one, and its depth is that of its lowest point. These lie within 0.3 eV of their edge. Copies are those that symmetry makes, less any that are joined in that way, and more copies or bands hold more carriers at the same energy.

| Carriers | k | Depth (eV) | Copies | Bands |
| --- | --- | --- | --- | --- |
| holes | (0.5, 0.5, 0.5) | 0.000 | 1 | 1 |
| holes | (0, 0, 0) | 0.166 | 1 | 1 |
| electrons | (0, 0, 0.5) | 0.000 | 1 | 1 |
| electrons | (0.5, 0.5, 0.5) | 0.078 | 1 | 1 |
| electrons | (0.229, 0.104, 0.333) | 0.217 | 2 | 1 |
| electrons | (0, 0.5, 0.5) | 0.235 | 1 | 1 |
| electrons | (0.5, 0.5, 0.5) | 0.249 | 1 | 1 |

The highest valence band is 0.13 eV wide among the calculated points, and the lowest conduction band 0.08 eV.

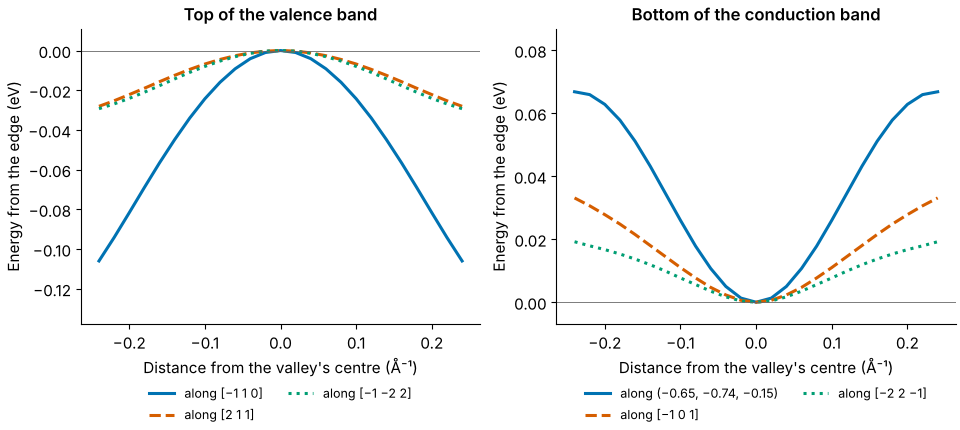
The interpolated bands of Ca2Hf3Se8S24 (S6) near each edge, in r²SCAN, along the three principal axes of that side's conductivity. Thick lines are the band at the edge, and thin ones any of the next three that come into view. The two panels have their own scales.

The band at the holes' edge, in eV from that edge, through k = (0.5, 0.5, 0.5):

| Distance (Å⁻¹) | Along [−1 1 0] | Along [2 1 1] | Along [−1 −2 2] |
| --- | --- | --- | --- |
| −0.24 | −0.1060 | −0.0281 | −0.0293 |
| −0.22 | −0.0942 | −0.0253 | −0.0269 |
| −0.20 | −0.0817 | −0.0222 | −0.0241 |
| −0.18 | −0.0690 | −0.0190 | −0.0210 |
| −0.16 | −0.0566 | −0.0157 | −0.0177 |
| −0.14 | −0.0449 | −0.0125 | −0.0143 |
| −0.12 | −0.0340 | −0.0095 | −0.0110 |
| −0.10 | −0.0243 | −0.0068 | −0.0080 |
| −0.08 | −0.0160 | −0.0045 | −0.0053 |
| −0.06 | −0.0092 | −0.0026 | −0.0031 |
| −0.04 | −0.0041 | −0.0012 | −0.0014 |
| −0.02 | −0.0010 | −0.0003 | −0.0003 |
| 0.00 | 0.0000 | 0.0000 | 0.0000 |
| 0.02 | −0.0010 | −0.0003 | −0.0003 |
| 0.04 | −0.0041 | −0.0012 | −0.0014 |
| 0.06 | −0.0092 | −0.0026 | −0.0031 |
| 0.08 | −0.0160 | −0.0045 | −0.0053 |
| 0.10 | −0.0243 | −0.0068 | −0.0080 |
| 0.12 | −0.0340 | −0.0095 | −0.0110 |
| 0.14 | −0.0449 | −0.0125 | −0.0143 |
| 0.16 | −0.0566 | −0.0157 | −0.0177 |
| 0.18 | −0.0690 | −0.0190 | −0.0210 |
| 0.20 | −0.0817 | −0.0222 | −0.0241 |
| 0.22 | −0.0942 | −0.0253 | −0.0269 |
| 0.24 | −0.1060 | −0.0281 | −0.0293 |

Its rise is its mean move away from the gap at ±0.04 Å⁻¹, and a parabola has m/mₑ = 3.81 eV Å² × k² over that rise. These masses are the fitted series' at this one point, and the next section's average over all the warm carriers. A rise that is smaller than the fit's miss of 2.2 meV gives only a rough one.

| Along | Rise (meV) | Mass (mₑ) |
| --- | --- | --- |
| [−1 1 0] | 4.10 | 1.5 |
| [2 1 1] | 1.20 | 5.1 |
| [−1 −2 2] | 1.40 | 4.4 |

The band at the electrons' edge, in eV from that edge, through k = (0, 0, 0.5):

| Distance (Å⁻¹) | Along (−0.65, −0.74, −0.15) | Along [−1 0 1] | Along [−2 2 −1] |
| --- | --- | --- | --- |
| −0.24 | 0.0668 | 0.0331 | 0.0192 |
| −0.22 | 0.0659 | 0.0306 | 0.0179 |
| −0.20 | 0.0628 | 0.0278 | 0.0167 |
| −0.18 | 0.0578 | 0.0248 | 0.0153 |
| −0.16 | 0.0511 | 0.0215 | 0.0137 |
| −0.14 | 0.0432 | 0.0180 | 0.0119 |
| −0.12 | 0.0346 | 0.0145 | 0.0099 |
| −0.10 | 0.0260 | 0.0110 | 0.0077 |
| −0.08 | 0.0178 | 0.0077 | 0.0056 |
| −0.06 | 0.0107 | 0.0047 | 0.0035 |
| −0.04 | 0.0050 | 0.0023 | 0.0017 |
| −0.02 | 0.0013 | 0.0006 | 0.0004 |
| 0.00 | 0.0000 | 0.0000 | 0.0000 |
| 0.02 | 0.0013 | 0.0006 | 0.0004 |
| 0.04 | 0.0050 | 0.0023 | 0.0017 |
| 0.06 | 0.0107 | 0.0047 | 0.0035 |
| 0.08 | 0.0178 | 0.0077 | 0.0056 |
| 0.10 | 0.0260 | 0.0110 | 0.0077 |
| 0.12 | 0.0346 | 0.0145 | 0.0099 |
| 0.14 | 0.0432 | 0.0180 | 0.0119 |
| 0.16 | 0.0511 | 0.0215 | 0.0137 |
| 0.18 | 0.0578 | 0.0248 | 0.0153 |
| 0.20 | 0.0628 | 0.0278 | 0.0167 |
| 0.22 | 0.0659 | 0.0306 | 0.0179 |
| 0.24 | 0.0668 | 0.0331 | 0.0192 |

Its rises and masses are found in the same way. A rise that is smaller than the fit's miss gives only a rough mass.

| Along | Rise (meV) | Mass (mₑ) |
| --- | --- | --- |
| (−0.65, −0.74, −0.15) | 5.00 | 1.2 |
| [−1 0 1] | 2.30 | 2.7 |
| [−2 2 −1] | 1.70 | 3.6 |

### Effective masses

The mass that counts for conduction averages over every valley and band that the carriers occupy. With one time τ between collisions, σ = ne²τ/m, so the calculated σ/τ and n give the tensor 1/m without any knowledge of τ.

For holes at 300 K, BoltzTraP2 returned these densities and conductivities, with σ/τ in 10¹⁶ S/(m s):

| Fermi level into the band (eV) | Holes per cm³ | xx | xy | xz | yy | yz | zz |
| --- | --- | --- | --- | --- | --- | --- | --- |
| −0.270 | 1.04×10¹⁶ | 0.0052 | −0.0046 | −0.0001 | 0.0072 | 0.0003 | 0.0013 |
| −0.250 | 2.26×10¹⁶ | 0.0113 | −0.0101 | −0.0002 | 0.0156 | 0.0006 | 0.0028 |
| −0.230 | 4.89×10¹⁶ | 0.0245 | −0.0218 | −0.0004 | 0.0339 | 0.0013 | 0.0062 |
| −0.210 | 1.06×10¹⁷ | 0.0531 | −0.0473 | −0.0009 | 0.0734 | 0.0029 | 0.0134 |
| −0.190 | 2.30×10¹⁷ | 0.1151 | −0.1024 | −0.0020 | 0.1591 | 0.0062 | 0.0289 |
| −0.170 | 4.98×10¹⁷ | 0.2493 | −0.2220 | −0.0044 | 0.3448 | 0.0135 | 0.0627 |
| −0.150 | 1.08×10¹⁸ | 0.5401 | −0.4808 | −0.0095 | 0.7468 | 0.0292 | 0.1358 |
| −0.130 | 2.33×10¹⁸ | 1.1688 | −1.0405 | −0.0206 | 1.6161 | 0.0631 | 0.2935 |
| −0.110 | 5.05×10¹⁸ | 2.5247 | −2.2473 | −0.0445 | 3.4911 | 0.1360 | 0.6327 |
| −0.090 | 1.09×10¹⁹ | 5.4318 | −4.8338 | −0.0956 | 7.5110 | 0.2911 | 1.3550 |
| −0.070 | 2.33×10¹⁹ | 11.5877 | −10.3063 | −0.2032 | 16.0229 | 0.6143 | 2.8622 |
| −0.050 | 4.92×10¹⁹ | 24.2916 | −21.5780 | −0.4230 | 33.5834 | 1.2588 | 5.8777 |

Between those rows, the 1.0×10¹⁷ holes per cm³ of a net doping of 10¹⁷ have this σ/τ, in the same unit:

```
    0.050112    -0.044615    -0.000885
   -0.044615     0.069293     0.002712
   -0.000885     0.002712     0.012608
```

Dividing by ne²/mₑ = 0.2818, also in that unit, gives 1/m in 1/mₑ:

```
    0.17783    -0.15832    -0.00314
   -0.15832     0.24590     0.00962
   -0.00314     0.00962     0.04474
```

Its principal masses are 2.7 along [−1 1 0], 19 along [2 1 1] and 23 along [−1 −2 2]. The conductivity mass of grains side by side is their harmonic mean, 6.40 mₑ. The Fermi level lies 0.211 eV from the edge, inside the gap, where one parabolic band of free electrons would hold 7.02×10¹⁵ per cm³. The density-of-states mass is therefore (1.00×10¹⁷/7.02×10¹⁵)^(2/3) = 5.87 mₑ.

With four different tenths of the k-points left out of the fit, though never the two at the edges, the conductivity mass is 6.419, 6.442, 6.403 and 6.373. Its largest change, 0.038 mₑ, is taken as the error from the sampling.

For electrons at 300 K, BoltzTraP2 returned these densities and conductivities, with σ/τ in 10¹⁶ S/(m s):

| Fermi level into the band (eV) | Electrons per cm³ | xx | xy | xz | yy | yz | zz |
| --- | --- | --- | --- | --- | --- | --- | --- |
| −0.274 | 1.41×10¹⁶ | 0.0034 | 0.0014 | −0.0002 | 0.0036 | 0.0006 | 0.0027 |
| −0.254 | 3.05×10¹⁶ | 0.0073 | 0.0030 | −0.0004 | 0.0077 | 0.0013 | 0.0058 |
| −0.234 | 6.61×10¹⁶ | 0.0158 | 0.0065 | −0.0010 | 0.0168 | 0.0029 | 0.0126 |
| −0.214 | 1.43×10¹⁷ | 0.0343 | 0.0141 | −0.0021 | 0.0363 | 0.0063 | 0.0273 |
| −0.194 | 3.10×10¹⁷ | 0.0744 | 0.0305 | −0.0045 | 0.0787 | 0.0136 | 0.0591 |
| −0.174 | 6.73×10¹⁷ | 0.1613 | 0.0661 | −0.0098 | 0.1705 | 0.0294 | 0.1280 |
| −0.154 | 1.46×10¹⁸ | 0.3494 | 0.1431 | −0.0213 | 0.3694 | 0.0638 | 0.2773 |
| −0.134 | 3.16×10¹⁸ | 0.7559 | 0.3095 | −0.0460 | 0.7994 | 0.1380 | 0.6002 |
| −0.114 | 6.83×10¹⁸ | 1.6323 | 0.6680 | −0.0994 | 1.7268 | 0.2980 | 1.2964 |
| −0.094 | 1.47×10¹⁹ | 3.5091 | 1.4342 | −0.2136 | 3.7154 | 0.6412 | 2.7887 |
| −0.074 | 3.16×10¹⁹ | 7.4729 | 3.0461 | −0.4549 | 7.9264 | 1.3678 | 5.9469 |
| −0.054 | 6.70×10¹⁹ | 15.6042 | 6.3240 | −0.9492 | 16.6134 | 2.8666 | 12.4519 |

Between those rows, the 1.0×10¹⁷ electrons per cm³ of a net doping of 10¹⁷ have this σ/τ, in the same unit:

```
    0.023982     0.009824    -0.001460
    0.009824     0.025354     0.004376
   -0.001460     0.004376     0.019036
```

Dividing by ne²/mₑ = 0.2818, also in that unit, gives 1/m in 1/mₑ:

```
    0.08510     0.03486    -0.00518
    0.03486     0.08997     0.01553
   -0.00518     0.01553     0.06755
```

Its principal masses are 8.1 along (0.65, 0.74, 0.15), 13 along [−1 0 1] and 23 along [−2 2 −1]. The conductivity mass of grains side by side is their harmonic mean, 12.4 mₑ. The Fermi level lies 0.223 eV from the edge, inside the gap, where one parabolic band of free electrons would hold 4.45×10¹⁵ per cm³. The density-of-states mass is therefore (1.00×10¹⁷/4.45×10¹⁵)^(2/3) = 7.96 mₑ.

With four different tenths of the k-points left out of the fit, though never the two at the edges, the conductivity mass is 12.65, 12.66, 12.59 and 12.60. Its largest change, 0.30 mₑ, is taken as the error from the sampling. BoltzTraP2's four fits and sums, for both carriers, took 15 s on 4 CPUs (AMD EPYC).

Hotter carriers reach further from the edge, where a band is no longer a parabola and other valleys begin:

| Carriers | T (K) | Lightest | Middle | Heaviest | Conductivity mass | Density-of-states mass |
| --- | --- | --- | --- | --- | --- | --- |
| holes | 300 | 2.67 | 19.3 | 23.4 | 6.40 | 5.87 |
| holes | 600 | 4.37 | 23.4 | over 30 | 10.3 | 4.97 |
| holes | 900 | 6.54 | 27.0 | over 30 | 14.7 | 4.34 |
| electrons | 300 | 8.09 | 13.3 | 22.9 | 12.4 | 7.96 |
| electrons | 600 | 11.9 | 18.4 | 26.8 | 17.1 | 6.40 |
| electrons | 900 | 12.5 | 20.2 | over 30 | 18.5 | 5.35 |

### The undoped crystal

A band holds carriers as N = 2(m kT/2πħ²)^(3/2) levels at its edge would, with m the density-of-states mass above. Heat then excites nᵢ = √(N_c N_v) exp(−E_g/2kT) of each kind. The gap is 1.519 + 1.035 = 2.554 eV, with the correction from the dielectric-dependent hybrid of r²SCAN, and is kept at its value for atoms at rest. Hybrids differ in how much exact exchange they mix in, and so in the gap. In the calculation of this polymorph's optics, HSE06 widens it by 2.202 − 1.510 = 0.692 eV. That would multiply nᵢ at 300 K by exp((1.035 − 0.692) eV/2kT), which is about 760, and shows how uncertain nᵢ is.

| T (K) | N_c (per cm³) | N_v (per cm³) | E_g/2kT | nᵢ (per cm³) | Fermi level above the valence top (eV) |
| --- | --- | --- | --- | --- | --- |
| 300 | 5.63×10²⁰ | 3.57×10²⁰ | 49.40 | 0.158 | 1.271 |
| 600 | 1.15×10²¹ | 7.87×10²⁰ | 24.70 | 1.78×10¹⁰ | 1.267 |
| 900 | 1.62×10²¹ | 1.18×10²¹ | 16.47 | 9.75×10¹³ | 1.265 |

### Limits

A mass's error bar is its largest change when a tenth of the k-points is left out of the fit. That covers the sampling alone, and not the functional or the model. Spin–orbit coupling is left out of S6, though heavy elements make up much of a band edge in the run that relaxed the cell, so that side's mass is uncertain. No Boltzmann mobility is given for holes. The holes' conductivity mass is over 3 electron masses, so they would go only about an atomic spacing between collisions, and band transport doesn't describe them. No Boltzmann mobility is given for electrons. The electrons' conductivity mass is over 3 electron masses, so they would go only about an atomic spacing between collisions, and band transport doesn't describe them. Whether the crystal can be doped is a question for its defects.

## Thermoelectric transport in Ca2Hf3Se8S24 (S6)

The bands are VASP's, in r²SCAN, with a Hubbard U where the polymorph has one.

The values are those of state S6, which stands for the polymorph. The bands, and any rates of scattering, are those of the calculation of the carriers.

### From the bands alone

The Seebeck coefficient S is the mean entropy that a carrier takes with it, over its charge. It depends on how the time between collisions changes with energy, and not on its size, so with few carriers, all of one kind, the bands nearly settle it. Rigid bands are filled to each doping. Two simple models show how much it hangs on the scattering: one time for all carriers, and a rate in proportion to the density of states, as sound waves give. σ/τ is the conductivity for each second of that one time. A mean S is tr(σS)/tr σ, in which each direction counts by its conductivity, so off-diagonal terms can put it outside the three entries shown. The second model's rate can turn the sign of S, which is that model's doing and no prediction. Where heat excites about as many carriers as the doping gives, electrons and holes cancel in S, which then hangs on the gap and on the ratio of their times.

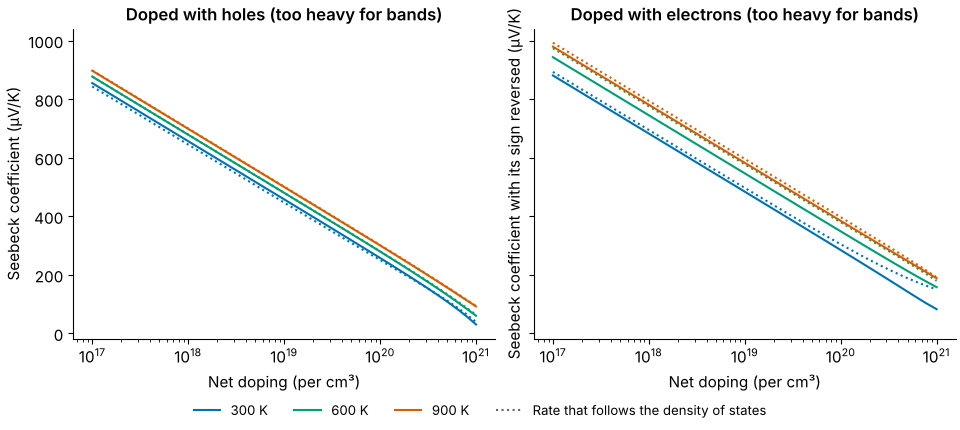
The Seebeck coefficient of Ca2Hf3Se8S24 (S6) from its bands alone, for grains side by side. Solid lines give every carrier the same time between collisions, and dotted ones a rate of scattering in proportion to the density of states. Where the carriers are too heavy for bands, the values are only formal.

With holes, which are too heavy for band transport, so that these are formal values, BoltzTraP2's sums give the following, with S in μV/K:

| T (K) | Net doping per cm³ | Fermi level into the band (eV) | S xx | S yy | S zz | Mean S | Mean S in the second model | σ/τ (S/(m s)) |
| --- | --- | --- | --- | --- | --- | --- | --- | --- |
| 300 | 10¹⁷ | −0.211 | +880 | +865 | +807 | +855 | +844 | 4.40×10¹⁴ |
| 300 | 3×10¹⁷ | −0.183 | +785 | +770 | +713 | +760 | +749 | 1.32×10¹⁵ |
| 300 | 10¹⁸ | −0.152 | +682 | +666 | +609 | +657 | +645 | 4.40×10¹⁵ |
| 300 | 3×10¹⁸ | −0.123 | +587 | +571 | +514 | +562 | +551 | 1.32×10¹⁶ |
| 300 | 10¹⁹ | −0.092 | +483 | +467 | +410 | +458 | +447 | 4.38×10¹⁶ |
| 300 | 3×10¹⁹ | −0.063 | +389 | +372 | +315 | +363 | +353 | 1.31×10¹⁷ |
| 300 | 10²⁰ | −0.030 | +285 | +266 | +209 | +258 | +251 | 4.24×10¹⁷ |
| 300 | 3×10²⁰ | +0.004 | +190 | +165 | +109 | +158 | +158 | 1.18×10¹⁸ |
| 300 | 10²¹ | +0.059 | +70 | +32 | −9 | +31 | +39 | 2.77×10¹⁸ |
| 600 | 10¹⁷ | −0.464 | +906 | +887 | +857 | +877 | +878 | 2.74×10¹⁴ |
| 600 | 3×10¹⁷ | −0.407 | +811 | +792 | +763 | +783 | +783 | 8.23×10¹⁴ |
| 600 | 10¹⁸ | −0.345 | +707 | +688 | +659 | +679 | +679 | 2.74×10¹⁵ |
| 600 | 3×10¹⁸ | −0.288 | +613 | +594 | +564 | +584 | +584 | 8.22×10¹⁵ |
| 600 | 10¹⁹ | −0.225 | +509 | +490 | +461 | +480 | +481 | 2.73×10¹⁶ |
| 600 | 3×10¹⁹ | −0.168 | +414 | +395 | +366 | +385 | +386 | 8.14×10¹⁶ |
| 600 | 10²⁰ | −0.104 | +309 | +289 | +261 | +280 | +281 | 2.65×10¹⁷ |
| 600 | 3×10²⁰ | −0.040 | +210 | +190 | +166 | +180 | +182 | 7.36×10¹⁷ |
| 600 | 10²¹ | +0.047 | +91 | +72 | +73 | +61 | +64 | 1.77×10¹⁸ |
| 900 | 10¹⁷ | −0.727 | +920 | +908 | +911 | +897 | +899 | 1.92×10¹⁴ |
| 900 | 3×10¹⁷ | −0.642 | +826 | +814 | +816 | +803 | +804 | 5.75×10¹⁴ |
| 900 | 10¹⁸ | −0.548 | +722 | +710 | +713 | +699 | +700 | 1.92×10¹⁵ |
| 900 | 3×10¹⁸ | −0.463 | +627 | +615 | +618 | +604 | +605 | 5.75×10¹⁵ |
| 900 | 10¹⁹ | −0.370 | +523 | +511 | +514 | +500 | +502 | 1.91×10¹⁶ |
| 900 | 3×10¹⁹ | −0.284 | +428 | +416 | +420 | +405 | +407 | 5.70×10¹⁶ |
| 900 | 10²⁰ | −0.188 | +324 | +312 | +317 | +301 | +302 | 1.85×10¹⁷ |
| 900 | 3×10²⁰ | −0.096 | +226 | +214 | +226 | +203 | +205 | 5.19×10¹⁷ |
| 900 | 10²¹ | +0.023 | +111 | +103 | +144 | +92 | +94 | 1.33×10¹⁸ |

With four different tenths of the k-points left out of the fit, the mean S at 300 K and 10¹⁹ holes per cm³ is +457.6, +457.3, +457.8 and +457.3.

With electrons, which are too heavy for band transport, so that these are formal values, BoltzTraP2's sums give the following, with S in μV/K:

| T (K) | Net doping per cm³ | Fermi level into the band (eV) | S xx | S yy | S zz | Mean S | Mean S in the second model | σ/τ (S/(m s)) |
| --- | --- | --- | --- | --- | --- | --- | --- | --- |
| 300 | 10¹⁷ | −0.223 | −881 | −905 | −876 | −881 | −893 | 2.28×10¹⁴ |
| 300 | 3×10¹⁷ | −0.195 | −787 | −810 | −781 | −787 | −799 | 6.84×10¹⁴ |
| 300 | 10¹⁸ | −0.164 | −683 | −707 | −677 | −683 | −695 | 2.28×10¹⁵ |
| 300 | 3×10¹⁸ | −0.135 | −588 | −612 | −582 | −588 | −601 | 6.83×10¹⁵ |
| 300 | 10¹⁹ | −0.104 | −485 | −508 | −479 | −484 | −497 | 2.27×10¹⁶ |
| 300 | 3×10¹⁹ | −0.075 | −390 | −414 | −383 | −389 | −404 | 6.76×10¹⁶ |
| 300 | 10²⁰ | −0.043 | −285 | −310 | −278 | −285 | −305 | 2.19×10¹⁷ |
| 300 | 3×10²⁰ | −0.011 | −189 | −216 | −179 | −188 | −222 | 6.08×10¹⁷ |
| 300 | 10²¹ | +0.034 | −83 | −121 | −60 | −83 | −150 | 1.50×10¹⁸ |
| 600 | 10¹⁷ | −0.483 | −939 | −971 | −919 | −944 | −974 | 1.65×10¹⁴ |
| 600 | 3×10¹⁷ | −0.427 | −844 | −877 | −824 | −849 | −880 | 4.94×10¹⁴ |
| 600 | 10¹⁸ | −0.364 | −741 | −773 | −721 | −745 | −776 | 1.65×10¹⁵ |
| 600 | 3×10¹⁸ | −0.307 | −646 | −678 | −626 | −650 | −681 | 4.94×10¹⁵ |
| 600 | 10¹⁹ | −0.245 | −542 | −575 | −522 | −547 | −578 | 1.64×10¹⁶ |
| 600 | 3×10¹⁹ | −0.188 | −448 | −480 | −427 | −452 | −483 | 4.92×10¹⁶ |
| 600 | 10²⁰ | −0.124 | −344 | −376 | −323 | −349 | −380 | 1.62×10¹⁷ |
| 600 | 3×10²⁰ | −0.062 | −250 | −282 | −228 | −255 | −286 | 4.71×10¹⁷ |
| 600 | 10²¹ | +0.019 | −150 | −180 | −127 | −158 | −180 | 1.45×10¹⁸ |
| 900 | 10¹⁷ | −0.752 | −969 | −1000 | −956 | −980 | −993 | 1.52×10¹⁴ |
| 900 | 3×10¹⁷ | −0.666 | −875 | −905 | −861 | −885 | −898 | 4.56×10¹⁴ |
| 900 | 10¹⁸ | −0.573 | −771 | −802 | −758 | −781 | −795 | 1.52×10¹⁵ |
| 900 | 3×10¹⁸ | −0.488 | −676 | −707 | −663 | −687 | −700 | 4.56×10¹⁵ |
| 900 | 10¹⁹ | −0.394 | −573 | −603 | −559 | −583 | −596 | 1.52×10¹⁶ |
| 900 | 3×10¹⁹ | −0.308 | −478 | −509 | −465 | −488 | −501 | 4.55×10¹⁶ |
| 900 | 10²⁰ | −0.213 | −374 | −405 | −361 | −385 | −397 | 1.51×10¹⁷ |
| 900 | 3×10²⁰ | −0.122 | −280 | −310 | −267 | −290 | −301 | 4.47×10¹⁷ |
| 900 | 10²¹ | −0.008 | −177 | −205 | −167 | −188 | −192 | 1.45×10¹⁸ |

With four different tenths of the k-points left out of the fit, the mean S at 300 K and 10¹⁹ electrons per cm³ is −484.5, −483.4, −484.6 and −484.0.

### Limits

The error bar on a Seebeck coefficient from the bands alone is its largest change when a tenth of the k-points is left out of the fit. That covers the sampling alone, and not the functional or the model. Spin–orbit coupling is left out of S6, though heavy elements make up much of a band edge in the run that relaxed the cell, so that side's mass is uncertain. No power factor is given for holes. The holes' conductivity mass is over 3 electron masses, so they would go only about an atomic spacing between collisions, and band transport doesn't describe them. No power factor is given for electrons. The electrons' conductivity mass is over 3 electron masses, so they would go only about an atomic spacing between collisions, and band transport doesn't describe them. The holes are so heavy that they may hop, and the Seebeck coefficient of a band then doesn't apply. The electrons are so heavy that they may hop, and the Seebeck coefficient of a band then doesn't apply. The bands are taken as rigid, and as they are at 0 K. Whether the crystal can be doped so far, or survives these temperatures, isn't decided here.
